# Simulated properties of Ti6Sn2PbBr36, polymorph S293

The nominal charges in Ti6Sn2PbBr36 are Ti +4, Sn +4, Pb +4 and Br -1. A structure search gave the polymorphs and their orderings their names. “The learned potential” is the interatomic potential of that search. Our DFT code, like VASP, is a plane-wave DFT code. These logs supplement a report on the compound, whose other calculations supply the inputs that aren't derived here.

S293, an ordered state, as relaxed in r²SCAN+rVV10 with no U, in fractional coordinates:
Cm; a 27.212, b 8.064, c 19.683, α 90.0, β 132.4, γ 90.0
Ti 2a 0.820 0.500 0.652
Ti 2a 0.483 0.500 0.382
Ti 2a 0.606 0.000 0.346
Ti 2a 0.780 0.500 0.942
Ti 2a 0.440 0.500 0.674
Ti 2a 0.673 0.000 0.745
Sn 2a 0.151 0.500 0.057
Sn 2a 0.508 0.500 0.075
Pb 2a 0.336 0.000 0.329
Br 4b 0.600 0.752 0.958
Br 4b 0.290 0.261 0.343
Br 2a 0.270 0.500 0.143
Br 2a 0.128 0.500 0.158
Br 4b 0.766 0.263 0.638
Br 4b 0.954 0.248 0.977
Br 2a 0.429 0.000 0.793
Br 2a 0.791 0.500 0.835
Br 4b 0.435 0.267 0.288
Br 4b 0.624 0.236 0.653
Br 2a 0.597 0.500 0.464
Br 2a 0.464 0.500 0.479
Br 4b 0.662 0.763 0.364
Br 2a 0.330 0.500 0.537
Br 2a 0.598 0.000 0.456
Br 4b 0.329 0.763 0.031
Br 2a 0.501 0.000 0.199
Br 2a 0.283 0.000 0.162
Br 4b 0.493 0.263 0.683
Br 2a 0.668 0.500 0.865
Br 2a 0.442 0.500 0.794
Br 2a 0.785 0.000 0.822
Br 2a 0.660 0.000 0.849
Br 2a 0.460 0.000 0.471
Br 2a 0.323 0.000 0.537
Br 2a 0.127 0.000 0.160
Br 2a 0.493 0.500 0.184
Ti has 4 Br at 2.31–2.32 Å; Sn has 4 Br at 2.45–2.46 Å; Pb has 4 Br at 2.55–2.56 Å.
By those neighbours, no two Ti share an anion; no two Sn share an anion; no two Pb share an anion. All the bonds between cations and anions together form isolated groups.

A calculation below may use another cell or other axes, or relax the structure again.

## Charges and bonding of Ti6Sn2PbBr36 in polymorph S293

It is one ordered structure, in space group Cm.

Bader's analysis divides space at the surfaces across which the electron density has no gradient, so that each nucleus has a basin. The basins were found in the density of all electrons, rebuilt from the projector-augmented waves, with the weights of Yu and Trinkle in critic2. The smooth valence density was then added up in them, since a grid can't resolve the cusps at the nuclei.

The cell has 45 atoms, and these vectors in Å, which fix the axes x, y and z and all fractional coordinates: a₁ = (0.0000, -8.0643, 0.0000); a₂ = (-13.6060, 4.0322, -0.0026); a₃ = (-0.3410, 4.0322, -14.5437). The density is that of r²SCAN+rVV10 in VASP at 600 eV, on a 3×2×2 mesh of k-points, and is tabulated on a grid of 120×216×216 points.

```
       N       E                     dE             d eps       ncg     rms          rms(c)
DAV:   1    -0.716245788617E+03   -0.71625E+03   -0.78860E+00  6816   0.280E+01    0.878E+00
DAV:   2    -0.715218849536E+03    0.10269E+01   -0.50308E+00  6816   0.276E+01    0.887E+00
DAV:   3    -0.713684921472E+03    0.15339E+01   -0.11025E+00  6936   0.190E+01    0.134E+00
DAV:   4    -0.713734702938E+03   -0.49781E-01   -0.30740E-01  7192   0.291E+00    0.698E-01
DAV:   5    -0.713735122063E+03   -0.41912E-03   -0.54453E-02  7200   0.171E+00    0.404E-01
DAV:   6    -0.713733952137E+03    0.11699E-02   -0.11398E-02  7048   0.866E-01    0.151E-01
DAV:   7    -0.713734274024E+03   -0.32189E-03   -0.36905E-03  7000   0.426E-01    0.170E-01
DAV:   8    -0.713733593454E+03    0.68057E-03   -0.97814E-04  6936   0.401E-01    0.354E-02
DAV:   9    -0.713733585039E+03    0.84145E-05   -0.53188E-04  6760   0.799E-02    0.238E-02
DAV:  10    -0.713733580673E+03    0.43660E-05   -0.16419E-05  2880   0.411E-02
   1 F= -.71373358E+03 E0= -.71373358E+03  d E =-.133933E-53
```

This is critic2's table, with the atoms in order of atomic number. Volumes are in bohr³, each of 0.14818 Å³. The last column has the valence electrons in each basin, and the columns cp, ncp and mult, which label the sites, aren't used. Nor are Pop and Lap, the sums of the whole density and its Laplacian, which the cusps spoil.

```
* Integrated atomic properties
# Integrable properties 1 to 4
# Id   cp   ncp   Name  Z   mult     Volume            Pop             Lap          electrons
  1    1    1      Ti   22  --   7.24791297E+01  1.94686400E+01 -3.76454233E-01  1.01638820E+01
  2    2    2      Ti   22  --   7.21737192E+01  1.93553773E+01 -1.38161548E-01  1.01665278E+01
  3    3    3      Ti   22  --   7.24574075E+01  2.05931189E+01 -1.08772303E+00  1.01638337E+01
  4    4    4      Ti   22  --   7.25106273E+01  1.92135856E+01 -2.34954622E-01  1.01657547E+01
  5    5    5      Ti   22  --   7.26080689E+01  1.94302395E+01  7.88865451E-02  1.01655101E+01
  6    6    6      Ti   22  --   7.27683529E+01  2.26584341E+01  9.83612559E-01  1.01658046E+01
  7    7    7      Br   35  --   2.82923055E+02  3.47388300E+01  1.22751226E+00  7.43096545E+00
  8    8    8      Br   35  --   2.70166119E+02  4.21713210E+01  8.22405555E-01  7.35144170E+00
  9    9    9      Br   35  --   2.80362808E+02  3.42297611E+01  5.76344004E+00  7.42534129E+00
  10   10   10     Br   35  --   2.69620169E+02  3.58157215E+01 -1.56475594E+00  7.42904318E+00
  11   11   11     Br   35  --   2.81008639E+02  3.44753247E+01  5.48282722E-01  7.46170394E+00
  12   12   12     Br   35  --   2.79815265E+02  4.06015723E+01 -8.43978577E-01  7.42495259E+00
  13   13   13     Br   35  --   2.76779806E+02  3.43094860E+01  2.10099942E-01  7.45850170E+00
  14   14   14     Br   35  --   2.71702834E+02  3.40793251E+01 -2.80498751E-01  7.46619005E+00
  15   15   15     Br   35  --   2.59864312E+02  3.57038711E+01  3.81949806E-01  7.46810896E+00
  16   16   16     Br   35  --   2.75402136E+02  3.68234877E+01 -2.36330918E+00  7.45849045E+00
  17   17   17     Br   35  --   2.73349909E+02  3.39459778E+01  1.26118067E+00  7.45232163E+00
  18   18   18     Br   35  --   2.75974853E+02  3.40991542E+01  1.36503265E+00  7.45007407E+00
  19   19   19     Br   35  --   2.74774626E+02  3.40791415E+01  5.99588200E-01  7.45466425E+00
  20   20   11     Br   35  --   2.81557972E+02  3.52527361E+01 -6.26910897E-01  7.45987001E+00
  21   21   20     Br   35  --   2.66515739E+02  3.41148186E+01  2.07847008E+00  7.45264901E+00
  22   22   21     Br   35  --   2.70520309E+02  3.44129678E+01 -1.58031678E+00  7.46277986E+00
  23   23   22     Br   35  --   2.79772897E+02  3.42461529E+01 -3.96581283E-01  7.45516859E+00
  24   24   15     Br   35  --   2.60413900E+02  3.53218587E+01  1.56362913E+00  7.46724743E+00
  25   25   23     Br   35  --   2.75365534E+02  3.49606305E+01  1.79123856E+00  7.46129290E+00
  26   26   24     Br   35  --   2.77033592E+02  3.68780108E+01 -6.60280351E+00  7.33661460E+00
  27   27   25     Br   35  --   2.89605133E+02  3.38908699E+01 -7.27544769E-01  7.45986534E+00
  28   28   7      Br   35  --   2.83508749E+02  3.43338935E+01  2.74257743E-01  7.43093250E+00
  29   29   26     Br   35  --   2.81815106E+02  3.42908640E+01 -3.65940066E-01  7.45960149E+00
  30   30   27     Br   35  --   2.76095000E+02  3.39197021E+01 -5.73744405E-02  7.45954405E+00
  31   31   16     Br   35  --   2.75108047E+02  3.41218371E+01  1.20713469E+00  7.46006132E+00
  32   32   22     Br   35  --   2.79365273E+02  3.43178048E+01 -3.46971144E-01  7.45679044E+00
  33   33   28     Br   35  --   2.76938197E+02  3.39121182E+01  5.02982989E-01  7.45252049E+00
  34   34   29     Br   35  --   2.78396761E+02  3.39322629E+01  2.48813189E-01  7.45972224E+00
  35   35   8      Br   35  --   2.69908298E+02  3.44387854E+01 -4.42825533E+00  7.35183388E+00
  36   36   25     Br   35  --   2.89136461E+02  3.38694018E+01 -9.41505653E-01  7.46170824E+00
  37   37   30     Br   35  --   2.72621331E+02  3.47874123E+01 -4.01274639E-01  7.32949567E+00
  38   38   31     Br   35  --   2.73285122E+02  3.56860283E+01 -2.04847824E+00  7.45747084E+00
  39   39   12     Br   35  --   2.79542807E+02  3.66677248E+01  2.93629655E+00  7.42552095E+00
  40   40   19     Br   35  --   2.74344028E+02  3.40859890E+01  5.51517171E-01  7.45658673E+00
  41   41   32     Br   35  --   2.77010017E+02  3.38690276E+01  2.07258838E+00  7.42802562E+00
  42   42   33     Br   35  --   2.68915509E+02  3.64416959E+01 -2.43841396E+00  7.43742542E+00
  43   43   34     Sn   50  --   1.26190762E+02  5.05271668E+01 -2.02391922E-01  1.22814449E+01
  44   44   35     Sn   50  --   1.27158541E+02  4.69678206E+01 -9.97513940E-01  1.22822925E+01
  45   45   36     Pb   82  --   1.51917151E+02  8.42120534E+01  2.58319302E+00  1.46304233E+01
------------------------------------------------------------------------------------------------
  Sum                            1.07687841E+04  1.56525200E+03  2.25064412E-12  3.68000001E+02
```

critic2 took 21.4 s, reading the grids included, with 16 threads (AMD EPYC).

The basins hold 368.000 of the cell's 368 valence electrons, and fill 1595.77 of its 1595.77 Å³. An atom's charge is the valence count that the calculation gives it, less the electrons N in its basin. Its radius is that of a sphere of the basin's volume.

| Site | Atoms | Fractional position | Valence | N | Charge (e) | Volume (Å³) | Radius (Å) |
| --- | --- | --- | --- | --- | --- | --- | --- |
| Ti1 | 1 | 0.680 0.011 0.348 | 12 | 10.164 | +1.836 | 10.74 | 1.37 |
| Ti2 | 1 | 0.017 0.415 0.618 | 12 | 10.166 | +1.834 | 10.70 | 1.37 |
| Ti3 | 1 | 0.394 0.134 0.654 | 12 | 10.164 | +1.836 | 10.74 | 1.37 |
| Ti4 | 1 | 0.720 0.382 0.058 | 12 | 10.166 | +1.834 | 10.75 | 1.37 |
| Ti5 | 1 | 0.060 0.794 0.326 | 12 | 10.165 | +1.835 | 10.76 | 1.37 |
| Ti6 | 1 | 0.327 0.398 0.255 | 12 | 10.166 | +1.834 | 10.78 | 1.37 |
| Sn1 | 1 | 0.349 0.755 0.943 | 14 | 12.281 | +1.719 | 18.70 | 1.65 |
| Sn2 | 1 | 0.992 0.058 0.925 | 14 | 12.282 | +1.718 | 18.84 | 1.65 |
| Pb | 1 | 0.664 0.658 0.671 | 16 | 14.630 | +1.370 | 22.51 | 1.75 |
| Br1 | 2 | 0.647 0.758 0.042 | 7 | 7.431 | -0.431 | 41.97 | 2.16 |
| Br2 | 2 | 0.449 0.763 0.657 | 7 | 7.352 | -0.352 | 40.02 | 2.12 |
| Br3 | 1 | 0.230 0.602 0.857 | 7 | 7.425 | -0.425 | 41.55 | 2.15 |
| Br4 | 1 | 0.372 0.902 0.842 | 7 | 7.429 | -0.429 | 39.95 | 2.12 |
| Br5 | 2 | 0.971 0.107 0.362 | 7 | 7.461 | -0.461 | 41.68 | 2.15 |
| Br6 | 2 | 0.798 0.069 0.023 | 7 | 7.425 | -0.425 | 41.44 | 2.15 |
| Br7 | 1 | 0.571 0.935 0.207 | 7 | 7.458 | -0.458 | 41.01 | 2.14 |
| Br8 | 1 | 0.709 0.253 0.165 | 7 | 7.466 | -0.466 | 40.26 | 2.13 |
| Br9 | 2 | 0.298 0.417 0.712 | 7 | 7.468 | -0.468 | 38.55 | 2.10 |
| Br10 | 2 | 0.141 0.406 0.347 | 7 | 7.459 | -0.459 | 40.79 | 2.14 |
| Br11 | 1 | 0.903 0.271 0.536 | 7 | 7.452 | -0.452 | 40.51 | 2.13 |
| Br12 | 1 | 0.036 0.552 0.521 | 7 | 7.450 | -0.450 | 40.90 | 2.14 |
| Br13 | 2 | 0.574 0.040 0.636 | 7 | 7.456 | -0.456 | 40.69 | 2.13 |
| Br14 | 1 | 0.170 0.877 0.463 | 7 | 7.453 | -0.453 | 39.49 | 2.11 |
| Br15 | 1 | 0.402 0.260 0.544 | 7 | 7.463 | -0.463 | 40.09 | 2.12 |
| Br16 | 2 | 0.907 0.373 0.969 | 7 | 7.456 | -0.456 | 41.43 | 2.15 |
| Br17 | 1 | 0.499 0.196 0.801 | 7 | 7.461 | -0.461 | 40.81 | 2.14 |
| Br18 | 1 | 0.717 0.596 0.838 | 7 | 7.337 | -0.337 | 41.05 | 2.14 |
| Br19 | 2 | 0.244 0.697 0.317 | 7 | 7.461 | -0.461 | 42.88 | 2.17 |
| Br20 | 1 | 0.832 0.530 0.135 | 7 | 7.460 | -0.460 | 41.76 | 2.15 |
| Br21 | 1 | 0.058 0.910 0.206 | 7 | 7.460 | -0.460 | 40.91 | 2.14 |
| Br22 | 1 | 0.215 0.252 0.178 | 7 | 7.452 | -0.452 | 41.04 | 2.14 |
| Br23 | 1 | 0.340 0.530 0.151 | 7 | 7.460 | -0.460 | 41.25 | 2.14 |
| Br24 | 1 | 0.540 0.550 0.529 | 7 | 7.330 | -0.330 | 40.40 | 2.13 |
| Br25 | 1 | 0.677 0.890 0.463 | 7 | 7.457 | -0.457 | 40.50 | 2.13 |
| Br26 | 1 | 0.873 0.905 0.840 | 7 | 7.428 | -0.428 | 41.05 | 2.14 |
| Br27 | 1 | 0.007 0.198 0.816 | 7 | 7.437 | -0.437 | 39.85 | 2.12 |

For an error bar the charges were found again in r²SCAN with lighter settings: 500 eV, a 2×1×1 mesh, a grid of 96×180×180 points and no rVV10.

```
* Integrated atomic properties
# Integrable properties 1 to 4
# Id   cp   ncp   Name  Z   mult     Volume            Pop             Lap          electrons
  1    1    1      Ti   22  --   7.27572254E+01  1.95307135E+01  2.18990580E-01  1.01678867E+01
  2    2    2      Ti   22  --   7.25032554E+01  1.90492695E+01  1.12955980E+00  1.01709318E+01
  3    3    3      Ti   22  --   7.27688570E+01  2.08989803E+01 -5.55914122E-02  1.01680470E+01
  4    4    4      Ti   22  --   7.27824667E+01  1.92781379E+01  3.02881593E-02  1.01699899E+01
  5    5    5      Ti   22  --   7.28809468E+01  2.00197060E+01 -5.57176590E-01  1.01694899E+01
  6    6    6      Ti   22  --   7.30405652E+01  1.93209876E+01  2.63703578E-01  1.01701048E+01
  7    7    7      Br   35  --   2.82777258E+02  3.38319227E+01 -1.99422999E-01  7.42971867E+00
  8    8    8      Br   35  --   2.70087946E+02  3.43314181E+01  5.55494360E-01  7.35104687E+00
  9    9    9      Br   35  --   2.80320915E+02  3.40895634E+01  3.56011971E-01  7.42356202E+00
  10   10   10     Br   35  --   2.69591955E+02  3.38596433E+01  1.86832807E+00  7.42716613E+00
  11   11   11     Br   35  --   2.80918122E+02  3.82807135E+01  1.00163819E+00  7.46107535E+00
  12   12   12     Br   35  --   2.79713628E+02  3.38299465E+01  1.12501631E+00  7.42379625E+00
  13   13   13     Br   35  --   2.76748653E+02  3.39826781E+01 -8.97764845E-01  7.45727034E+00
  14   14   14     Br   35  --   2.71665463E+02  3.40524275E+01 -1.10770461E+00  7.46464751E+00
  15   15   15     Br   35  --   2.59711186E+02  3.40422776E+01  1.17785803E+00  7.46735001E+00
  16   16   16     Br   35  --   2.75358802E+02  3.38460255E+01 -1.04103192E+00  7.45769626E+00
  17   17   17     Br   35  --   2.73280372E+02  3.38677475E+01  1.81778416E-02  7.45108683E+00
  18   18   18     Br   35  --   2.75966119E+02  3.38337296E+01  2.51929406E+00  7.44893728E+00
  19   19   19     Br   35  --   2.74727747E+02  3.42337351E+01  2.49141218E-01  7.45409415E+00
  20   20   11     Br   35  --   2.81546903E+02  3.44711123E+01 -1.69705533E+00  7.45924817E+00
  21   21   20     Br   35  --   2.66464754E+02  3.46405223E+01 -7.81392879E-01  7.45115210E+00
  22   22   21     Br   35  --   2.70453493E+02  3.45332044E+01  7.85552185E-01  7.46164940E+00
  23   23   22     Br   35  --   2.79736845E+02  3.53866737E+01  1.25439312E+00  7.45419420E+00
  24   24   15     Br   35  --   2.60320987E+02  3.55479148E+01 -1.79021161E+00  7.46660137E+00
  25   25   23     Br   35  --   2.75350955E+02  3.42606651E+01 -1.03137359E+00  7.46031502E+00
  26   26   24     Br   35  --   2.77075558E+02  3.56725605E+01 -8.93216715E-01  7.33584667E+00
  27   27   25     Br   35  --   2.89576547E+02  3.39440071E+01  3.47741820E-01  7.45919083E+00
  28   28   7      Br   35  --   2.83419060E+02  3.37738766E+01 -1.59633693E-01  7.42975898E+00
  29   29   26     Br   35  --   2.81743836E+02  3.39218283E+01 -4.69544666E-01  7.45798844E+00
  30   30   27     Br   35  --   2.76052425E+02  3.40823919E+01  1.25406498E+00  7.45832733E+00
  31   31   16     Br   35  --   2.75007711E+02  3.38894522E+01  6.28179241E-01  7.45920034E+00
  32   32   22     Br   35  --   2.79275103E+02  3.38531345E+01 -9.64058722E-01  7.45578218E+00
  33   33   28     Br   35  --   2.76850599E+02  3.39292777E+01  1.25913010E+00  7.45097824E+00
  34   34   29     Br   35  --   2.78331880E+02  3.38905059E+01  5.02418593E-01  7.45827146E+00
  35   35   8      Br   35  --   2.69802334E+02  3.43244710E+01  2.10246188E-01  7.35147749E+00
  36   36   25     Br   35  --   2.89049832E+02  3.42328558E+01  3.04525471E-01  7.46104109E+00
  37   37   30     Br   35  --   2.72562593E+02  3.53649247E+01 -2.60107932E+00  7.32826668E+00
  38   38   31     Br   35  --   2.73204198E+02  3.39202684E+01 -5.79212074E-02  7.45614387E+00
  39   39   12     Br   35  --   2.79417463E+02  3.51319502E+01  1.38718387E-02  7.42433649E+00
  40   40   19     Br   35  --   2.74252444E+02  3.38488781E+01 -1.93015205E-01  7.45604977E+00
  41   41   32     Br   35  --   2.76945729E+02  3.60314091E+01 -2.05800092E+00  7.42618382E+00
  42   42   33     Br   35  --   2.68811115E+02  3.46269534E+01  8.36606907E-02  7.43579929E+00
  43   43   34     Sn   50  --   1.26490057E+02  4.63388596E+01  5.51005969E-01  1.22874849E+01
  44   44   35     Sn   50  --   1.27424699E+02  4.55372682E+01 -8.61984817E-02  1.22882285E+01
  45   45   36     Pb   82  --   1.52015468E+02  7.45260223E+01 -1.06689764E+00  1.46325850E+01
------------------------------------------------------------------------------------------------
  Sum                            1.07687841E+04  1.52386061E+03 -6.79722945E-12  3.68000000E+02
```

critic2 took 11.4 s, reading the grids included, with 16 threads (AMD EPYC).

Then they were found with those settings in the hybrid HSE06.

```
       N       E                     dE             d eps       ncg     rms          rms(c)
DAV:   1    -0.215056582588E+03   -0.21506E+03   -0.82607E+00  1640   0.238E+01    0.335E+00
DAV:   2    -0.214816169171E+03    0.24041E+00   -0.93732E-01  1744   0.663E+00    0.157E+00
DAV:   3    -0.214842920132E+03   -0.26751E-01   -0.28903E-01  1744   0.350E+00    0.119E+00
DAV:   4    -0.214826894445E+03    0.16026E-01   -0.49493E-02  1744   0.149E+00    0.789E-01
DAV:   5    -0.214818664020E+03    0.82304E-02   -0.14111E-02  1248   0.920E-01    0.508E-01
DAV:   6    -0.214819598240E+03   -0.93422E-03   -0.21072E-02  1328   0.521E-01    0.377E-01
DAV:   7    -0.214818638733E+03    0.95951E-03   -0.12277E-03   720   0.498E-01    0.266E-01
DAV:   8    -0.214818663429E+03   -0.24695E-04   -0.13041E-03   600   0.304E-01    0.205E-01
DAV:   9    -0.214818622245E+03    0.41183E-04   -0.91139E-04   544   0.444E-01    0.151E-01
DAV:  10    -0.214818641887E+03   -0.19642E-04   -0.72715E-04   544   0.304E-01    0.114E-01
DAV:  11    -0.214818696081E+03   -0.54194E-04   -0.65419E-04   512   0.367E-01    0.850E-02
DAV:  12    -0.214818759480E+03   -0.63398E-04   -0.63818E-04   496   0.297E-01    0.661E-02
DAV:  13    -0.214818825103E+03   -0.65623E-04   -0.58220E-04   496   0.346E-01    0.492E-02
DAV:  14    -0.214818887869E+03   -0.62766E-04   -0.54469E-04   496   0.280E-01
   1 F= -.21481889E+03 E0= -.21481889E+03  d E =-.386569E-64
```

```
* Integrated atomic properties
# Integrable properties 1 to 4
# Id   cp   ncp   Name  Z   mult     Volume            Pop             Lap          electrons
  1    1    1      Ti   22  --   7.24171322E+01  1.94737639E+01  2.52822796E-01  1.01109631E+01
  2    2    2      Ti   22  --   7.21400046E+01  1.89906622E+01  1.07918870E+00  1.01134362E+01
  3    3    3      Ti   22  --   7.23976500E+01  2.08404524E+01  8.76687743E-02  1.01106383E+01
  4    4    4      Ti   22  --   7.24369284E+01  1.92202592E+01 -9.35399874E-03  1.01127985E+01
  5    5    5      Ti   22  --   7.25457716E+01  1.99628956E+01 -4.37983597E-01  1.01126892E+01
  6    6    6      Ti   22  --   7.26884601E+01  1.92632699E+01  2.34993351E-01  1.01130043E+01
  7    7    7      Br   35  --   2.82882707E+02  3.38353729E+01 -1.99947719E-01  7.43296473E+00
  8    8    8      Br   35  --   2.70587014E+02  3.43406210E+01  5.13378389E-01  7.35994682E+00
  9    9    9      Br   35  --   2.80416395E+02  3.40924202E+01  3.82232339E-01  7.42635425E+00
  10   10   10     Br   35  --   2.69659773E+02  3.38628656E+01  1.95467664E+00  7.43013989E+00
  11   11   11     Br   35  --   2.81030367E+02  3.82949373E+01  9.52518944E-01  7.47523290E+00
  12   12   12     Br   35  --   2.79813859E+02  3.38332129E+01  1.19002413E+00  7.42693711E+00
  13   13   13     Br   35  --   2.76845459E+02  3.39964881E+01 -8.98826474E-01  7.47088078E+00
  14   14   14     Br   35  --   2.71625312E+02  3.40662548E+01 -1.10541220E+00  7.47856340E+00
  15   15   15     Br   35  --   2.59874410E+02  3.40564609E+01  1.20518291E+00  7.48139242E+00
  16   16   16     Br   35  --   2.75503822E+02  3.38610223E+01 -1.03506655E+00  7.47299653E+00
  17   17   17     Br   35  --   2.73355429E+02  3.38816902E+01  2.60793901E-02  7.46491795E+00
  18   18   18     Br   35  --   2.76157105E+02  3.38477453E+01  2.56399292E+00  7.46299328E+00
  19   19   19     Br   35  --   2.74943313E+02  3.42483872E+01  1.16501745E-01  7.46829802E+00
  20   20   11     Br   35  --   2.81650724E+02  3.44851062E+01 -1.72271056E+00  7.47326753E+00
  21   21   20     Br   35  --   2.66483768E+02  3.46550544E+01 -7.79074332E-01  7.46537803E+00
  22   22   21     Br   35  --   2.70542668E+02  3.45478145E+01  7.70991172E-01  7.47584175E+00
  23   23   22     Br   35  --   2.79974385E+02  3.54013702E+01  1.28348705E+00  7.46893966E+00
  24   24   15     Br   35  --   2.60478861E+02  3.55620531E+01 -1.78574140E+00  7.48054880E+00
  25   25   23     Br   35  --   2.75574083E+02  3.42749472E+01 -1.00633756E+00  7.47413581E+00
  26   26   24     Br   35  --   2.77600125E+02  3.56801278E+01 -1.04011374E+00  7.34319241E+00
  27   27   25     Br   35  --   2.89778036E+02  3.39582219E+01  2.50387236E-01  7.47337050E+00
  28   28   7      Br   35  --   2.83505880E+02  3.37772375E+01 -1.65412372E-01  7.43293548E+00
  29   29   26     Br   35  --   2.81779479E+02  3.39357928E+01 -4.48317339E-01  7.47190498E+00
  30   30   27     Br   35  --   2.76170099E+02  3.40963971E+01  1.25375401E+00  7.47209786E+00
  31   31   16     Br   35  --   2.75140995E+02  3.39045109E+01  6.26486920E-01  7.47457016E+00
  32   32   22     Br   35  --   2.79487572E+02  3.38678996E+01 -9.75782768E-01  7.47060186E+00
  33   33   28     Br   35  --   2.77018825E+02  3.39433136E+01  1.26639277E+00  7.46533188E+00
  34   34   29     Br   35  --   2.78493799E+02  3.39044123E+01  4.90848388E-01  7.47232893E+00
  35   35   8      Br   35  --   2.70314407E+02  3.43337667E+01  2.20000351E-01  7.36046311E+00
  36   36   25     Br   35  --   2.89247661E+02  3.42472292E+01  2.79367648E-01  7.47533835E+00
  37   37   30     Br   35  --   2.72940354E+02  3.53725618E+01 -2.60845317E+00  7.33575801E+00
  38   38   31     Br   35  --   2.73371430E+02  3.39343736E+01 -5.00861453E-02  7.47015545E+00
  39   39   12     Br   35  --   2.79533760E+02  3.51353299E+01  1.12462080E-02  7.42751663E+00
  40   40   19     Br   35  --   2.74450417E+02  3.38636021E+01 -2.41293578E-01  7.47034964E+00
  41   41   32     Br   35  --   2.77166270E+02  3.60337113E+01 -2.05531287E+00  7.42834749E+00
  42   42   33     Br   35  --   2.68735788E+02  3.46303267E+01  8.66642783E-02  7.43870366E+00
  43   43   34     Sn   50  --   1.25837813E+02  4.63288791E+01  5.50299423E-01  1.22776878E+01
  44   44   35     Sn   50  --   1.26729266E+02  4.55270123E+01 -1.09734880E-01  1.22781262E+01
  45   45   36     Pb   82  --   1.49456690E+02  7.44910912E+01 -9.74225231E-01  1.45979598E+01
------------------------------------------------------------------------------------------------
  Sum                            1.07687841E+04  1.52386092E+03 -4.73088235E-12  3.67999999E+02
```

The error bar is the root of the sum of the squares of the two changes in each element's mean. It covers the settings and the choice between these two functionals, and not the choice of how to divide space.

| Element | First run (e) | Lighter settings (e) | HSE06 (e) | ± |
| --- | --- | --- | --- | --- |
| Ti | +1.835 | +1.831 | +1.888 | 0.057 |
| Sn | +1.718 | +1.712 | +1.722 | 0.012 |
| Pb | +1.370 | +1.367 | +1.402 | 0.035 |
| Br | -0.439 | -0.438 | -0.449 | 0.011 |

Hirshfeld's rule divides space otherwise. It shares the density at each point among the atoms in proportion to their free, neutral densities, and usually gives smaller charges. Here it was applied to the smooth valence density of the first run.

```
* Integrated atomic properties
# Integrable properties 1 to 4
# Id   cp   ncp   Name  Z   mult     Volume            Pop             Lap          electrons
  1    1    1      Ti   22  --   2.21913365E+02  2.10100339E+01  2.49980773E+00  1.16441348E+01
  2    2    2      Ti   22  --   2.17558923E+02  2.08984376E+01  2.51670743E+00  1.16479237E+01
  3    3    3      Ti   22  --   2.21298249E+02  2.21399325E+01  2.49873210E+00  1.16493615E+01
  4    4    4      Ti   22  --   2.23772748E+02  2.07539941E+01  2.49436034E+00  1.16449462E+01
  5    5    5      Ti   22  --   2.23964353E+02  2.09707078E+01  2.49052400E+00  1.16447906E+01
  6    6    6      Ti   22  --   2.20407050E+02  2.41971266E+01  2.44099692E+00  1.16432420E+01
  7    7    7      Br   35  --   2.51292433E+02  3.44148771E+01 -4.80598653E-01  7.11376516E+00
  8    8    8      Br   35  --   2.42041493E+02  4.19315710E+01 -3.84455980E-01  7.11603016E+00
  9    9    9      Br   35  --   2.47992807E+02  3.39048405E+01 -4.87026968E-01  7.10734736E+00
  10   10   10     Br   35  --   2.38298628E+02  3.54838791E+01 -5.14153336E-01  7.10420432E+00
  11   11   11     Br   35  --   2.43815417E+02  3.40905662E+01 -6.19429343E-01  7.09211311E+00
  12   12   12     Br   35  --   2.48453194E+02  4.02778819E+01 -4.86437300E-01  7.10799588E+00
  13   13   13     Br   35  --   2.40380621E+02  3.39270869E+01 -6.13433677E-01  7.09136988E+00
  14   14   14     Br   35  --   2.33578464E+02  3.36856525E+01 -6.53745211E-01  7.08790384E+00
  15   15   15     Br   35  --   2.24313240E+02  3.53100430E+01 -6.50756354E-01  7.08973214E+00
  16   16   16     Br   35  --   2.38781856E+02  3.64401352E+01 -6.10696576E-01  7.09034797E+00
  17   17   17     Br   35  --   2.36663717E+02  3.35611251E+01 -6.23477107E-01  7.08288588E+00
  18   18   18     Br   35  --   2.39674079E+02  3.37154313E+01 -6.21799347E-01  7.08194609E+00
  19   19   19     Br   35  --   2.39200342E+02  3.37032016E+01 -5.94546062E-01  7.09393982E+00
  20   20   11     Br   35  --   2.43815527E+02  3.48698188E+01 -6.19760500E-01  7.09211815E+00
  21   21   20     Br   35  --   2.30427217E+02  3.37321790E+01 -6.18970175E-01  7.08548619E+00
  22   22   21     Br   35  --   2.33224427E+02  3.40278461E+01 -6.24617388E-01  7.09294994E+00
  23   23   22     Br   35  --   2.44079144E+02  3.38705820E+01 -5.97142337E-01  7.09481939E+00
  24   24   15     Br   35  --   2.24313496E+02  3.49288997E+01 -6.49337290E-01  7.08973781E+00
  25   25   23     Br   35  --   2.39506387E+02  3.45793264E+01 -6.07718645E-01  7.09521974E+00
  26   26   24     Br   35  --   2.50186284E+02  3.66372662E+01 -3.98075531E-01  7.10026276E+00
  27   27   25     Br   35  --   2.51613621E+02  3.35105039E+01 -6.09067321E-01  7.09464834E+00
  28   28   7      Br   35  --   2.51292205E+02  3.40099681E+01 -4.79454699E-01  7.11375925E+00
  29   29   26     Br   35  --   2.43266261E+02  3.39057819E+01 -6.23314867E-01  7.08984137E+00
  30   30   27     Br   35  --   2.39930499E+02  3.35374674E+01 -6.14825734E-01  7.09256247E+00
  31   31   16     Br   35  --   2.38781514E+02  3.37369066E+01 -6.06849494E-01  7.09034222E+00
  32   32   22     Br   35  --   2.44079108E+02  3.39406094E+01 -5.97416161E-01  7.09481903E+00
  33   33   28     Br   35  --   2.41613678E+02  3.35325784E+01 -5.94900798E-01  7.08839420E+00
  34   34   29     Br   35  --   2.41599921E+02  3.35464343E+01 -6.14214091E-01  7.08926359E+00
  35   35   8      Br   35  --   2.42041517E+02  3.41986434E+01 -3.77965160E-01  7.11603048E+00
  36   36   25     Br   35  --   2.51613803E+02  3.34871859E+01 -6.09248650E-01  7.09464275E+00
  37   37   30     Br   35  --   2.44608353E+02  3.45502245E+01 -3.93331646E-01  7.09674425E+00
  38   38   31     Br   35  --   2.36837462E+02  3.53022881E+01 -6.26363141E-01  7.08915349E+00
  39   39   12     Br   35  --   2.48452861E+02  3.63434585E+01 -4.81789145E-01  7.10798982E+00
  40   40   19     Br   35  --   2.39200218E+02  3.37081193E+01 -5.95143789E-01  7.09393455E+00
  41   41   32     Br   35  --   2.45759618E+02  3.35430664E+01 -4.91737714E-01  7.10905110E+00
  42   42   33     Br   35  --   2.35286105E+02  3.61005836E+01 -5.39623065E-01  7.10332872E+00
  43   43   34     Sn   50  --   2.50070652E+02  5.18172557E+01  1.91125564E+00  1.35444432E+01
  44   44   35     Sn   50  --   2.48096755E+02  4.82545315E+01  1.91636086E+00  1.35419734E+01
  45   45   36     Pb   82  --   2.55686457E+02  8.51639541E+01  1.54267824E+00  1.55645040E+01
------------------------------------------------------------------------------------------------
  Sum                            1.07687841E+04  1.56525200E+03 -2.85866220E-10  3.68000001E+02
```

critic2 took 23.3 s, reading the grids included, with 16 threads (AMD EPYC).

| Element | Valence | Mean N | Hirshfeld charge (e) | Bader charge (e) |
| --- | --- | --- | --- | --- |
| Ti | 12 | 11.646 | +0.354 | +1.835 |
| Sn | 14 | 13.543 | +0.457 | +1.718 |
| Pb | 16 | 15.565 | +0.435 | +1.370 |
| Br | 7 | 7.097 | -0.097 | -0.439 |

The nominal charges are oxidation states that were assumed with the composition, and not calculated, so they need not be this structure's. Against them the mean Bader charges are Ti +1.83 for +4 (46%), Sn +1.72 for +4 (43%), Pb +1.37 for +4 (34%) and Br -0.44 for -1 (44%).

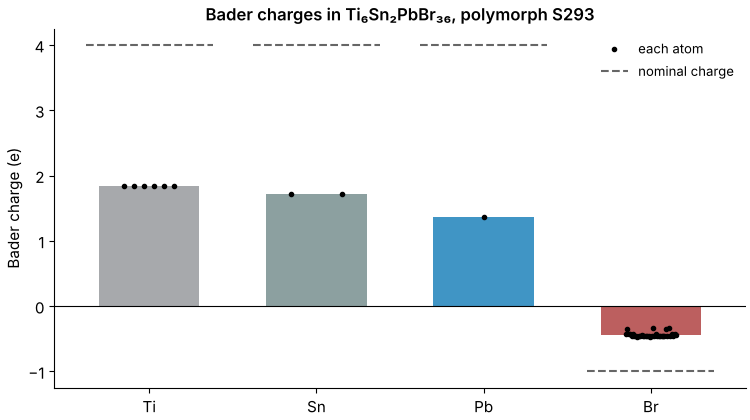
The Bader charge of each atom (dots) and each element's mean (bars), with the assumed nominal charges (dashed).

Neighbours are pairs with no third atom in the sphere that they span, and within 1.2 times either atom's nearest distance, with each distance scaled by the two covalent radii. A contact with under a fifth of the density of the densest one between the same elements is left out, as is one whose line dips twice. Along each pair's straight line the density of all electrons was interpolated, and its least value found. That lies close to the bond critical point of an unbent bond. It is low where closed shells touch, and higher where electrons are shared. Its place divides the distance into two radii.

| Pair | Distance (Å) | In the cell | Least density (e/Å³) | First radius (Å) | Second radius (Å) |
| --- | --- | --- | --- | --- | --- |
| Ti2–Br12 | 2.314 | 1 | 0.622 | 1.06 | 1.25 |
| Ti5–Br14 | 2.316 | 1 | 0.620 | 1.07 | 1.25 |
| Ti6–Br22 | 2.317 | 1 | 0.620 | 1.07 | 1.25 |
| Ti1–Br25 | 2.318 | 1 | 0.617 | 1.07 | 1.25 |
| Ti2–Br11 | 2.318 | 1 | 0.618 | 1.07 | 1.25 |
| Ti4–Br16 | 2.320 | 2 | 0.615 | 1.07 | 1.25 |
| Ti4–Br20 | 2.320 | 1 | 0.615 | 1.07 | 1.25 |
| Ti6–Br23 | 2.320 | 1 | 0.614 | 1.07 | 1.25 |
| Ti1–Br7 | 2.321 | 1 | 0.615 | 1.07 | 1.25 |
| Ti3–Br13 | 2.321 | 2 | 0.615 | 1.07 | 1.25 |
| Ti3–Br17 | 2.322 | 1 | 0.613 | 1.07 | 1.25 |
| Ti3–Br15 | 2.322 | 1 | 0.613 | 1.07 | 1.25 |
| Ti5–Br21 | 2.322 | 1 | 0.613 | 1.07 | 1.25 |
| Ti4–Br8 | 2.323 | 1 | 0.610 | 1.07 | 1.25 |
| Ti5–Br19 | 2.323 | 2 | 0.611 | 1.07 | 1.25 |
| Ti1–Br5 | 2.324 | 2 | 0.611 | 1.07 | 1.25 |
| Ti2–Br9 | 2.324 | 2 | 0.611 | 1.07 | 1.25 |
| Ti6–Br10 | 2.324 | 2 | 0.611 | 1.07 | 1.25 |
| Sn2–Br26 | 2.450 | 1 | 0.572 | 1.15 | 1.30 |
| Sn1–Br3 | 2.451 | 1 | 0.572 | 1.15 | 1.30 |
| Sn1–Br4 | 2.455 | 1 | 0.568 | 1.15 | 1.30 |
| Sn2–Br27 | 2.455 | 1 | 0.567 | 1.15 | 1.30 |
| Sn2–Br6 | 2.456 | 2 | 0.567 | 1.15 | 1.30 |
| Sn1–Br1 | 2.457 | 2 | 0.566 | 1.15 | 1.30 |
| Pb–Br2 | 2.551 | 2 | 0.519 | 1.25 | 1.30 |
| Pb–Br24 | 2.556 | 1 | 0.516 | 1.28 | 1.28 |
| Pb–Br18 | 2.560 | 1 | 0.512 | 1.28 | 1.28 |

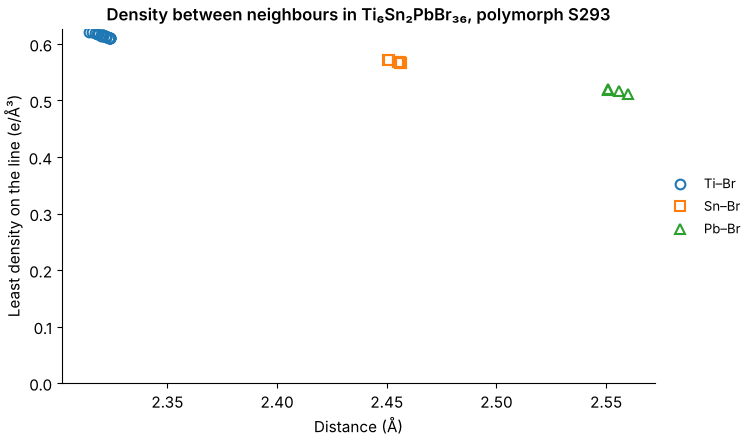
The least electron density on the straight line between each pair of neighbours, against their distance.

This is the density in e/Å³ along the densest contact of each pair of elements, against the share of the way from the first atom to the second.

| Share | Ti–Br, 2.31 Å | Sn–Br, 2.45 Å | Pb–Br, 2.55 Å |
| --- | --- | --- | --- |
| 0.15 | 10.3 | 25.5 | 29.7 |
| 0.20 | 6.98 | 13.4 | 13.2 |
| 0.25 | 3.88 | 5.52 | 5.79 |
| 0.30 | 1.99 | 2.26 | 2.54 |
| 0.35 | 1.08 | 1.09 | 1.24 |
| 0.40 | 0.718 | 0.689 | 0.739 |
| 0.45 | 0.622 | 0.579 | 0.557 |
| 0.50 | 0.663 | 0.587 | 0.52 |
| 0.55 | 0.791 | 0.668 | 0.572 |
| 0.60 | 0.99 | 0.818 | 0.703 |
| 0.65 | 1.26 | 1.04 | 0.914 |
| 0.70 | 1.68 | 1.38 | 1.24 |
| 0.75 | 2.77 | 2.17 | 1.9 |
| 0.80 | 7.5 | 5.58 | 4.58 |
| 0.85 | 29.3 | 22.9 | 19.1 |

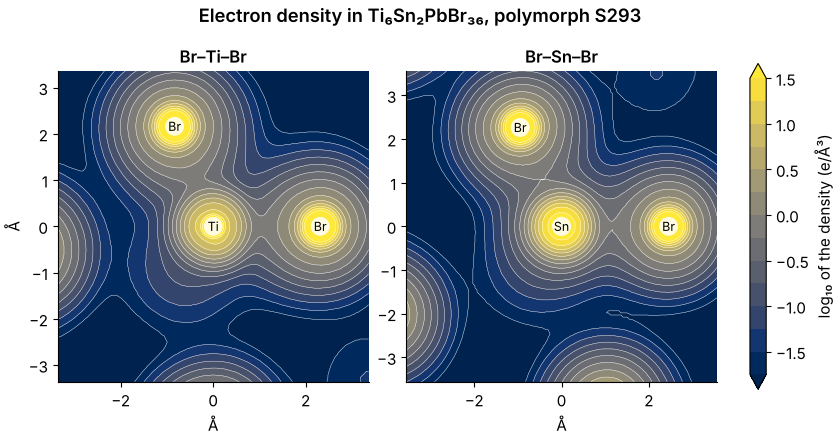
The density of all electrons in planes through Br–Ti–Br and Br–Sn–Br, with contours a quarter of a decade apart. Atoms within 0.35 Å of a plane are labelled.

The electron localisation function, ELF, is near 1 where electrons pair, 0.5 in a uniform gas, and near 0 between closed shells. It was found from the smooth valence orbitals on a grid of 48×90×90 points, so it is only qualitative near a nucleus, and means nothing inside the cores. These are its values along the same lines.

| Share | Ti–Br | Sn–Br | Pb–Br |
| --- | --- | --- | --- |
| 0.25 | 0.76 | 0.11 | 0.15 |
| 0.30 | 0.59 | 0.22 | 0.25 |
| 0.35 | 0.35 | 0.30 | 0.36 |
| 0.40 | 0.25 | 0.33 | 0.38 |
| 0.45 | 0.34 | 0.41 | 0.36 |
| 0.50 | 0.56 | 0.58 | 0.44 |
| 0.55 | 0.74 | 0.72 | 0.61 |
| 0.60 | 0.82 | 0.78 | 0.72 |
| 0.65 | 0.84 | 0.79 | 0.77 |
| 0.70 | 0.82 | 0.77 | 0.77 |
| 0.75 | 0.77 | 0.72 | 0.73 |

| Pair | Mean ELF where the density is least |
| --- | --- |
| Ti–Br | 0.38 |
| Sn–Br | 0.47 |
| Pb–Br | 0.43 |

Its maxima above 0.6 that lie over 0.45 Å from every nucleus mark bonding pairs, lone pairs, or the closed outer shell of an anion or a cation. One this close to a heavy atom can lie inside its core. In a void with almost no density the function is unreliable. Those over 0.5 Å beyond the nearest atom's covalent radius aren't listed. This is the highest beside each site.

| Nearest site | ELF | Fractional position | Distance (Å) | Next nearest | Its distance (Å) |
| --- | --- | --- | --- | --- | --- |
| Br24 | 0.92 | 0.438 0.522 0.533 | 0.82 | Pb | 2.84 |
| Br18 | 0.92 | 0.812 0.578 0.844 | 0.86 | Pb | 2.85 |
| Br2 | 0.91 | 0.021 0.778 0.711 | 0.83 | Pb | 2.83 |
| Br3 | 0.91 | 0.125 0.600 0.833 | 0.82 | Sn1 | 2.77 |
| Br4 | 0.91 | 0.479 0.922 0.844 | 0.82 | Sn1 | 2.78 |
| Br6 | 0.91 | 0.750 0.011 0.033 | 0.82 | Sn2 | 2.77 |
| Br26 | 0.91 | 0.958 0.878 0.856 | 0.86 | Sn2 | 2.78 |
| Br1 | 0.91 | 0.083 0.789 0.011 | 0.82 | Sn1 | 2.78 |
| Br27 | 0.91 | 0.083 0.244 0.844 | 0.82 | Sn2 | 2.79 |
| Br9 | 0.90 | 0.312 0.411 0.767 | 0.80 | Ti2 | 2.81 |
| Br21 | 0.90 | 0.146 0.956 0.211 | 0.81 | Ti5 | 2.78 |
| Br15 | 0.90 | 0.500 0.300 0.544 | 0.83 | Ti3 | 2.80 |
| Br7 | 0.90 | 0.479 0.889 0.200 | 0.83 | Ti1 | 2.80 |
| Br10 | 0.90 | 0.042 0.411 0.322 | 0.81 | Ti6 | 2.80 |
| Br19 | 0.90 | 0.688 0.722 0.311 | 0.82 | Ti5 | 2.84 |
| Br13 | 0.90 | 0.062 0.011 0.678 | 0.80 | Ti3 | 2.84 |
| Br8 | 0.90 | 0.792 0.256 0.211 | 0.82 | Ti4 | 2.82 |
| Br22 | 0.90 | 0.167 0.200 0.200 | 0.81 | Ti6 | 2.85 |
| Br17 | 0.90 | 0.604 0.222 0.822 | 0.81 | Ti3 | 2.83 |
| Br20 | 0.90 | 0.938 0.544 0.167 | 0.83 | Ti4 | 2.82 |
| Br16 | 0.90 | 0.958 0.422 0.944 | 0.81 | Ti4 | 2.81 |
| Br5 | 0.90 | 0.396 0.078 0.367 | 0.83 | Ti1 | 2.80 |
| Br23 | 0.90 | 0.250 0.533 0.111 | 0.82 | Ti6 | 2.82 |
| Br14 | 0.90 | 0.125 0.922 0.467 | 0.83 | Ti5 | 2.78 |
| Br25 | 0.90 | 0.667 0.833 0.456 | 0.81 | Ti1 | 2.85 |
| Br11 | 0.90 | 0.938 0.222 0.556 | 0.82 | Ti2 | 2.82 |
| Br12 | 0.90 | 0.125 0.600 0.533 | 0.83 | Ti2 | 2.82 |
| Ti3 | 0.86 | 0.458 0.156 0.656 | 0.52 | Br15 | 2.18 |
| Ti4 | 0.86 | 0.729 0.411 0.033 | 0.53 | Br16 | 2.15 |
| Ti2 | 0.86 | 0.062 0.411 0.600 | 0.53 | Br9 | 2.17 |
| Ti6 | 0.86 | 0.271 0.400 0.233 | 0.49 | Br23 | 2.14 |
| Ti1 | 0.86 | 0.708 0.033 0.378 | 0.53 | Br5 | 2.15 |
| Ti5 | 0.86 | 0.125 0.811 0.333 | 0.50 | Br14 | 2.15 |

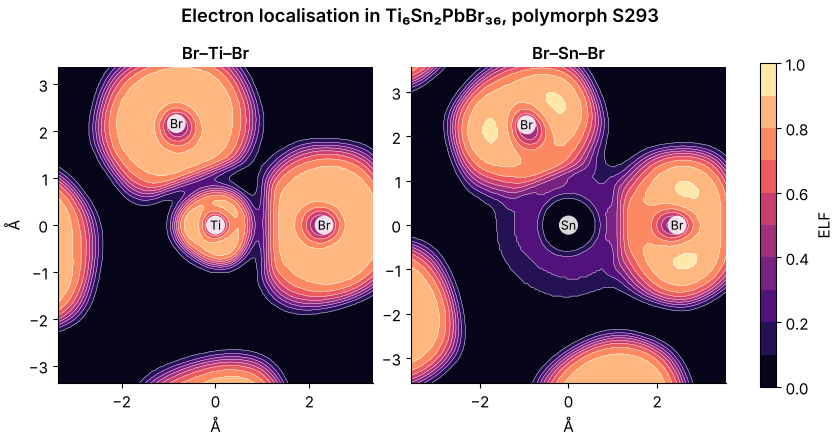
The electron localisation function of the valence electrons in planes through Br–Ti–Br and Br–Sn–Br. Atoms within 0.35 Å of a plane are labelled, and values inside their cores mean nothing. Any specks or ragged edges where the density is low are numerical noise.

VASP averages an electron's electrostatic energy in the smooth density over a small sphere round each nucleus. Between atoms of one element, a lower energy tends to bind the core electrons more tightly. It isn't a core level, which also feels exchange and correlation, and the true shape of the atom's own shells inside its sphere. So calculated core levels can split by more or less. These are VASP's values in eV, with the atoms in order of atomic number.

```
 average (electrostatic) potential at core
       1-110.2199       2-110.2955       3-110.2067       4-110.2096       5-110.1998
       6-110.2462       7 -69.9281       8 -69.9083       9 -69.9554      10 -69.9670
      11 -69.9365      12 -69.9891      13 -69.9507      14 -69.9553      15 -70.0801
      16 -69.9971      17 -70.0299      18 -70.0268      19 -69.9438      20 -69.9364
      21 -69.9462      22 -69.9425      23 -69.9380      24 -70.0799      25 -69.9382
      26 -70.0112      27 -69.9196      28 -69.9281      29 -69.9428      30 -69.9433
      31 -69.9970      32 -69.9380      33 -69.9678      34 -69.9723      35 -69.9083
      36 -69.9196      37 -70.0518      38 -69.9509      39 -69.9891      40 -69.9438
      41 -69.9754      42 -69.9830      43 -86.8739      44 -86.9074      45 -61.8886
```

| Site | Energy at the core (eV) | Below the element's mean (eV) | Madelung potential of the Bader charges (V) | Of the nominal charges (V) |
| --- | --- | --- | --- | --- |
| Ti1 | -110.220 | -0.01 | -12.84 | -28.17 |
| Ti2 | -110.296 | +0.07 | -12.74 | -27.66 |
| Ti3 | -110.207 | -0.02 | -12.85 | -28.12 |
| Ti4 | -110.210 | -0.02 | -12.63 | -27.74 |
| Ti5 | -110.200 | -0.03 | -12.86 | -28.27 |
| Ti6 | -110.246 | +0.02 | -12.74 | -28.05 |
| Sn1 | -86.874 | -0.02 | -11.57 | -26.88 |
| Sn2 | -86.907 | +0.02 | -11.56 | -26.82 |
| Pb | -61.889 | 0.00 | -9.19 | -25.90 |
| Br1 | -69.928 | -0.04 | +3.91 | +9.12 |
| Br2 | -69.908 | -0.06 | +2.69 | +8.60 |
| Br3 | -69.955 | -0.01 | +4.26 | +10.17 |
| Br4 | -69.967 | 0.00 | +4.53 | +10.48 |
| Br5 | -69.936 | -0.03 | +4.70 | +10.01 |
| Br6 | -69.989 | +0.02 | +3.87 | +9.12 |
| Br7 | -69.951 | -0.02 | +4.74 | +10.14 |
| Br8 | -69.955 | -0.01 | +5.11 | +10.84 |
| Br9 | -70.080 | +0.11 | +5.11 | +11.35 |
| Br10 | -69.997 | +0.03 | +4.65 | +9.85 |
| Br11 | -70.030 | +0.06 | +4.84 | +10.53 |
| Br12 | -70.027 | +0.06 | +4.94 | +10.87 |
| Br13 | -69.944 | -0.02 | +4.62 | +9.92 |
| Br14 | -69.946 | -0.02 | +4.81 | +10.23 |
| Br15 | -69.942 | -0.02 | +4.94 | +10.59 |
| Br16 | -69.938 | -0.03 | +4.70 | +10.15 |
| Br17 | -69.938 | -0.03 | +5.01 | +10.88 |
| Br18 | -70.011 | +0.04 | +3.04 | +9.69 |
| Br19 | -69.920 | -0.05 | +4.59 | +9.76 |
| Br20 | -69.943 | -0.02 | +4.97 | +10.56 |
| Br21 | -69.943 | -0.02 | +4.78 | +10.21 |
| Br22 | -69.968 | 0.00 | +4.93 | +10.64 |
| Br23 | -69.972 | +0.01 | +5.09 | +10.91 |
| Br24 | -70.052 | +0.09 | +2.90 | +9.40 |
| Br25 | -69.951 | -0.02 | +4.89 | +10.63 |
| Br26 | -69.975 | +0.01 | +4.47 | +10.65 |
| Br27 | -69.983 | +0.02 | +4.45 | +10.36 |

The Madelung potentials are Ewald sums over point charges at the other nuclei. A higher one binds electrons more tightly, but it leaves out the atom's own charge and the shapes of its neighbours, so it need not follow small shifts. Their energy, E = ½ Σ qV, is -2.94 eV per atom with the Bader charges and -15.04 with the nominal ones.

## Thermal conductivity of the lattice of polymorph S293

The phonons here are calculated in the learned interatomic potential that was used for the structure search.

Phonons carry heat in two ways. Each mode travels as a particle until it is scattered, which gives κ = Σ c·v·v·τ/V from its heat capacity c, group velocity v and lifetime τ. Where branches lie closer together than their widths, heat also passes between them like a wave. That second part, the coherence, comes from the terms of the Green–Kubo formula that join two different branches at one wave vector, each weighted by a Lorentzian of their difference in frequency with the sum of their widths. It is negligible in simple crystals, but its share grows with temperature, and it can dominate in large or soft cells. Both need the modes' widths, and so the cubic part of the energy.

### Polymorph S293

The structure (45 atoms in the primitive cell) is at rest in the potential, and its harmonic constants come from a supercell of 1260 atoms.

#### How anharmonic it is

Six supercells were drawn at each temperature from the harmonic phonons' own distribution of displacements, with zero-point motion and without modes under 0.3 THz. The measure is the rms of the force that the harmonic constants miss, over the rms of the whole force. The test's supercell is smaller than the phonons', and has harmonic constants of its own. Perturbation theory is taken here to be rough where that passes 0.4.

| T (K) | All atoms | Ti | Br | Sn | Pb |
| --- | --- | --- | --- | --- | --- |
| 100 | 0.219 | 0.187 | 0.247 | 0.214 | 0.185 |
| 300 | 0.409 | 0.328 | 0.460 | 0.303 | 0.356 |
| 600 | 0.573 | 0.441 | 0.637 | 0.415 | 0.406 |

#### Third-order force constants

Each atom of the primitive cell was moved by ±0.03 Å along each axis, together with each atom within 6.91 Å of it, in a supercell of 135 atoms. That took 67,212 supercells. From the force F on a third atom, Φ = −[F(+,+) − F(+,−) − F(−,+) + F(−,−)]/(4h²), where h is the step. The constants were kept for the 37,005 ordered sets of three atoms, the first in the primitive cell, that all lie within that range of one another. They should not depend on the order of the three, and averaging over the orders changed them by 0.34%. They should also sum to zero over any one atom, since moving the whole crystal costs nothing. The cut-off breaks that rule slightly, and restoring it changed them by 0.38%.

#### Widths

A mode decays into two others, or merges with one, at a rate given by the golden rule, and its width is that rate over 2π. The sum runs over a mesh of 72 wave vectors, of which 25 are distinct, with tetrahedra for the conservation of energy. Natural isotopes add a width that doesn't depend on temperature. Widths here are full widths in THz, and a lifetime is τ = 1/(2π × width). These are the optical modes at Γ. The rule fails for a mode that is wider than its frequency, and overstates the isotopes' width in a flat branch. No separate long-range electric term is added to the phonons, so the splitting of longitudinal from transverse optical modes is missing at Γ and rough near it.

| Mode | THz | Width at 100 K | 300 K | 600 K | From isotopes | Lifetime at 300 K (ps) |
| --- | --- | --- | --- | --- | --- | --- |
| 4 | 0.44 | 0.0248 | 0.0755 | 0.1512 | 0.0000 | 2.11 |
| 5 | 0.60 | 0.0224 | 0.0683 | 0.1369 | 0.0000 | 2.33 |
| 6 | 0.61 | 0.0223 | 0.0680 | 0.1363 | 0.0000 | 2.34 |
| 7 | 0.66 | 0.0197 | 0.0602 | 0.1206 | 0.0000 | 2.64 |
| 8 | 0.69 | 0.0166 | 0.0505 | 0.1012 | 0.0000 | 3.15 |
| 9 | 0.71 | 0.0190 | 0.0580 | 0.1162 | 0.0001 | 2.74 |
| 10 | 0.74 | 0.0172 | 0.0526 | 0.1054 | 0.0001 | 3.02 |
| 11 | 0.78 | 0.0172 | 0.0526 | 0.1054 | 0.0001 | 3.02 |
| 12 | 0.79 | 0.0161 | 0.0492 | 0.0985 | 0.0001 | 3.23 |
| 13 | 0.81 | 0.0162 | 0.0497 | 0.0995 | 0.0001 | 3.20 |
| 14 | 0.82 | 0.0193 | 0.0593 | 0.1188 | 0.0001 | 2.68 |
| 15 | 0.82 | 0.0181 | 0.0553 | 0.1107 | 0.0001 | 2.88 |
| 16 | 0.85 | 0.0172 | 0.0529 | 0.1061 | 0.0001 | 3.00 |
| 17 | 0.86 | 0.0187 | 0.0575 | 0.1152 | 0.0001 | 2.76 |
| 18 | 0.89 | 0.0164 | 0.0506 | 0.1015 | 0.0002 | 3.13 |
| 19 | 0.89 | 0.0154 | 0.0471 | 0.0944 | 0.0001 | 3.37 |
| 20 | 0.94 | 0.0187 | 0.0575 | 0.1153 | 0.0002 | 2.76 |
| 21 | 0.94 | 0.0186 | 0.0570 | 0.1143 | 0.0002 | 2.78 |
| 22 | 0.97 | 0.0128 | 0.0393 | 0.0789 | 0.0005 | 4.00 |
| 23 | 1.02 | 0.0238 | 0.0729 | 0.1461 | 0.0002 | 2.18 |
| 24 | 1.03 | 0.0220 | 0.0680 | 0.1363 | 0.0002 | 2.33 |
| 25 | 1.03 | 0.0179 | 0.0551 | 0.1104 | 0.0002 | 2.88 |
| 26 | 1.04 | 0.0199 | 0.0609 | 0.1220 | 0.0003 | 2.60 |
| 27 | 1.05 | 0.0219 | 0.0675 | 0.1353 | 0.0002 | 2.35 |
| 28 | 1.06 | 0.0213 | 0.0658 | 0.1319 | 0.0003 | 2.41 |
| 29 | 1.09 | 0.0228 | 0.0698 | 0.1399 | 0.0003 | 2.27 |
| 30 | 1.09 | 0.0204 | 0.0627 | 0.1258 | 0.0004 | 2.52 |
| 31 | 1.11 | 0.0226 | 0.0697 | 0.1397 | 0.0003 | 2.28 |
| 32 | 1.11 | 0.0208 | 0.0643 | 0.1288 | 0.0005 | 2.46 |
| 33 | 1.14 | 0.0238 | 0.0728 | 0.1459 | 0.0003 | 2.18 |
| 34 | 1.15 | 0.0243 | 0.0750 | 0.1503 | 0.0003 | 2.11 |
| 35 | 1.16 | 0.0271 | 0.0833 | 0.1670 | 0.0004 | 1.90 |
| 36 | 1.17 | 0.0264 | 0.0807 | 0.1618 | 0.0004 | 1.96 |
| 37 | 1.18 | 0.0341 | 0.1036 | 0.2075 | 0.0002 | 1.53 |
| 38 | 1.19 | 0.0255 | 0.0790 | 0.1585 | 0.0009 | 1.99 |
| 39 | 1.20 | 0.0264 | 0.0814 | 0.1632 | 0.0003 | 1.95 |
| 40 | 1.22 | 0.0371 | 0.1131 | 0.2265 | 0.0005 | 1.40 |
| 41 | 1.24 | 0.0419 | 0.1277 | 0.2558 | 0.0003 | 1.24 |
| 42 | 1.25 | 0.0351 | 0.1078 | 0.2161 | 0.0003 | 1.47 |
| 43 | 1.27 | 0.0380 | 0.1167 | 0.2339 | 0.0003 | 1.36 |
| 44 | 1.29 | 0.0463 | 0.1419 | 0.2845 | 0.0003 | 1.12 |
| 45 | 1.32 | 0.0392 | 0.1204 | 0.2413 | 0.0001 | 1.32 |
| 46 | 1.32 | 0.0382 | 0.1173 | 0.2351 | 0.0001 | 1.36 |
| 47 | 1.33 | 0.0457 | 0.1399 | 0.2804 | 0.0002 | 1.14 |
| 48 | 1.37 | 0.0526 | 0.1609 | 0.3223 | 0.0002 | 0.988 |
| 49 | 1.38 | 0.0550 | 0.1679 | 0.3365 | 0.0001 | 0.947 |
| 50 | 1.40 | 0.0610 | 0.1859 | 0.3723 | 0.0003 | 0.855 |
| 51 | 1.43 | 0.0570 | 0.1741 | 0.3488 | 0.0003 | 0.913 |
| 52 | 1.47 | 0.0542 | 0.1654 | 0.3313 | 0.0001 | 0.962 |
| 53 | 1.48 | 0.0562 | 0.1726 | 0.3460 | 0.0006 | 0.919 |
| 54 | 1.53 | 0.0669 | 0.2037 | 0.4080 | 0.0001 | 0.781 |
| 55 | 1.86 | 0.0572 | 0.1708 | 0.3415 | 0.0104 | 0.878 |
| 56 | 1.89 | 0.0600 | 0.1791 | 0.3580 | 0.0019 | 0.880 |
| 57 | 1.93 | 0.0656 | 0.1955 | 0.3907 | 0.0000 | 0.814 |
| 58 | 2.02 | 0.0597 | 0.1772 | 0.3540 | 0.0062 | 0.868 |
| 59 | 2.07 | 0.0630 | 0.1864 | 0.3723 | 0.0000 | 0.854 |
| 60 | 2.10 | 0.0611 | 0.1806 | 0.3608 | 0.0003 | 0.880 |
| 61 | 2.11 | 0.0447 | 0.1321 | 0.2639 | 0.0018 | 1.19 |
| 62 | 2.16 | 0.0449 | 0.1326 | 0.2649 | 0.0024 | 1.18 |
| 63 | 2.17 | 0.0399 | 0.1180 | 0.2357 | 0.0003 | 1.35 |
| 64 | 2.18 | 0.0437 | 0.1294 | 0.2585 | 0.0017 | 1.21 |
| 65 | 2.19 | 0.0413 | 0.1222 | 0.2442 | 0.0021 | 1.28 |
| 66 | 2.22 | 0.0615 | 0.1812 | 0.3618 | 0.0014 | 0.872 |
| 67 | 2.22 | 0.0443 | 0.1307 | 0.2609 | 0.0018 | 1.20 |
| 68 | 2.28 | 0.0452 | 0.1334 | 0.2664 | 0.0049 | 1.15 |
| 69 | 2.32 | 0.0401 | 0.1179 | 0.2354 | 0.0039 | 1.31 |
| 70 | 2.37 | 0.0558 | 0.1638 | 0.3269 | 0.0033 | 0.953 |
| 71 | 2.38 | 0.0661 | 0.1938 | 0.3868 | 0.0002 | 0.820 |
| 72 | 2.41 | 0.0441 | 0.1294 | 0.2583 | 0.0006 | 1.22 |
| 73 | 2.42 | 0.0488 | 0.1433 | 0.2859 | 0.0071 | 1.06 |
| 74 | 2.42 | 0.0555 | 0.1627 | 0.3246 | 0.0025 | 0.963 |
| 75 | 2.48 | 0.0373 | 0.1094 | 0.2182 | 0.0021 | 1.43 |
| 76 | 2.50 | 0.0244 | 0.0714 | 0.1425 | 0.0043 | 2.10 |
| 77 | 2.54 | 0.0400 | 0.1172 | 0.2339 | 0.0033 | 1.32 |
| 78 | 2.56 | 0.0162 | 0.0475 | 0.0947 | 0.0079 | 2.87 |
| 79 | 2.59 | 0.0177 | 0.0518 | 0.1033 | 0.0045 | 2.82 |
| 80 | 2.62 | 0.0209 | 0.0610 | 0.1216 | 0.0006 | 2.58 |
| 81 | 2.63 | 0.0196 | 0.0572 | 0.1141 | 0.0033 | 2.63 |
| 82 | 2.65 | 0.0144 | 0.0420 | 0.0837 | 0.0014 | 3.67 |
| 83 | 2.66 | 0.0316 | 0.0921 | 0.1838 | 0.0035 | 1.66 |
| 84 | 2.67 | 0.0255 | 0.0746 | 0.1489 | 0.0026 | 2.06 |
| 85 | 2.68 | 0.0143 | 0.0416 | 0.0830 | 0.0021 | 3.64 |
| 86 | 2.68 | 0.0231 | 0.0675 | 0.1347 | 0.0121 | 2.00 |
| 87 | 2.71 | 0.0277 | 0.0808 | 0.1612 | 0.0010 | 1.94 |
| 88 | 2.71 | 0.0179 | 0.0523 | 0.1043 | 0.0055 | 2.76 |
| 89 | 2.72 | 0.0187 | 0.0545 | 0.1087 | 0.0065 | 2.61 |
| 90 | 2.74 | 0.0287 | 0.0838 | 0.1670 | 0.0092 | 1.71 |
| 91 | 2.75 | 0.0235 | 0.0684 | 0.1363 | 0.0059 | 2.14 |
| 92 | 2.75 | 0.0191 | 0.0558 | 0.1113 | 0.0021 | 2.75 |
| 93 | 2.77 | 0.0313 | 0.0912 | 0.1819 | 0.0095 | 1.58 |
| 94 | 2.79 | 0.0185 | 0.0540 | 0.1076 | 0.0128 | 2.38 |
| 95 | 2.80 | 0.0234 | 0.0682 | 0.1360 | 0.0015 | 2.28 |
| 96 | 2.81 | 0.0270 | 0.0788 | 0.1571 | 0.0004 | 2.01 |
| 97 | 2.82 | 0.0204 | 0.0594 | 0.1185 | 0.0200 | 2.00 |
| 98 | 2.85 | 0.0676 | 0.1964 | 0.3916 | 0.0007 | 0.807 |
| 99 | 2.87 | 0.0507 | 0.1473 | 0.2938 | 0.0180 | 0.962 |
| 100 | 5.93 | 0.0047 | 0.0160 | 0.0325 | 0.0000 | 9.92 |
| 101 | 6.67 | 0.0002 | 0.0007 | 0.0014 | 0.0914 | 1.73 |
| 102 | 6.69 | 0.0004 | 0.0014 | 0.0029 | 0.1952 | 0.809 |
| 103 | 6.83 | 0.0040 | 0.0113 | 0.0224 | 0.0238 | 4.53 |
| 104 | 7.05 | 0.0001 | 0.0003 | 0.0006 | 0.2310 | 0.688 |
| 105 | 7.05 | 0.0001 | 0.0004 | 0.0007 | 0.2675 | 0.594 |
| 106 | 7.05 | 0.0001 | 0.0002 | 0.0004 | 0.2593 | 0.613 |
| 107 | 7.06 | 0.0000 | 0.0002 | 0.0003 | 0.1222 | 1.30 |
| 108 | 7.06 | 0.0000 | 0.0001 | 0.0002 | 0.3636 | 0.438 |
| 109 | 7.09 | 0.0002 | 0.0007 | 0.0013 | the rule fails | none |
| 110 | 7.09 | 0.0031 | 0.0086 | 0.0170 | 0.0025 | 14.4 |
| 111 | 7.13 | 0.0015 | 0.0041 | 0.0082 | 0.0000 | 38.6 |
| 112 | 8.35 | 0.0002 | 0.0005 | 0.0011 | 0.0284 | 5.49 |
| 113 | 8.41 | 0.0003 | 0.0009 | 0.0018 | 0.0276 | 5.59 |
| 114 | 8.42 | 0.0001 | 0.0004 | 0.0008 | 0.0457 | 3.45 |
| 115 | 8.46 | 0.0001 | 0.0003 | 0.0006 | 0.0227 | 6.92 |
| 116 | 8.54 | 0.0051 | 0.0130 | 0.0255 | 0.0120 | 6.36 |
| 117 | 8.58 | 0.0002 | 0.0007 | 0.0013 | 0.4576 | 0.347 |
| 118 | 11.50 | 0.0023 | 0.0073 | 0.0148 | 0.0562 | 2.51 |
| 119 | 11.51 | 0.0025 | 0.0079 | 0.0159 | 0.1285 | 1.17 |
| 120 | 11.54 | 0.0024 | 0.0076 | 0.0154 | 0.0301 | 4.22 |
| 121 | 11.60 | 0.0019 | 0.0062 | 0.0125 | 0.0940 | 1.59 |
| 122 | 11.61 | 0.0023 | 0.0073 | 0.0148 | 0.1908 | 0.803 |
| 123 | 11.71 | 0.0004 | 0.0013 | 0.0026 | 0.0540 | 2.88 |
| 124 | 11.71 | 0.0006 | 0.0018 | 0.0037 | 0.0678 | 2.29 |
| 125 | 11.71 | 0.0007 | 0.0023 | 0.0047 | 0.0363 | 4.12 |
| 126 | 11.75 | 0.0006 | 0.0019 | 0.0037 | 0.0394 | 3.86 |
| 127 | 11.79 | 0.0005 | 0.0015 | 0.0030 | 0.0556 | 2.79 |
| 128 | 11.81 | 0.0007 | 0.0021 | 0.0042 | 0.0708 | 2.18 |
| 129 | 11.82 | 0.0004 | 0.0013 | 0.0026 | 0.1186 | 1.33 |
| 130 | 11.86 | 0.0009 | 0.0027 | 0.0053 | 0.0147 | 9.18 |
| 131 | 11.86 | 0.0008 | 0.0024 | 0.0048 | 0.0218 | 6.56 |
| 132 | 12.00 | 0.0010 | 0.0030 | 0.0059 | 0.0459 | 3.26 |
| 133 | 12.04 | 0.0020 | 0.0058 | 0.0115 | 0.0537 | 2.68 |
| 134 | 12.19 | 0.0037 | 0.0104 | 0.0206 | 0.0598 | 2.27 |
| 135 | 12.24 | 0.0036 | 0.0101 | 0.0200 | 0.0580 | 2.34 |

Over the whole mesh at 300 K, with the branches numbered by frequency and the means weighted by heat capacity:

| Branch | Mean THz | Heat capacity (kJ/(m³ K)) | Mean speed (km/s) | Mean width (THz) | Particle conductivity (mW/(m K)) |
| --- | --- | --- | --- | --- | --- |
| 1 | 0.41 | 8.7 | 0.692 | 0.0422 | 9.0 |
| 2 | 0.45 | 8.7 | 0.729 | 0.0442 | 8.8 |
| 3 | 0.51 | 8.7 | 0.607 | 0.0489 | 8.4 |
| 4 | 0.55 | 8.8 | 0.431 | 0.0551 | 1.9 |
| 5 | 0.59 | 8.8 | 0.392 | 0.0542 | 2.1 |
| 6 | 0.61 | 8.8 | 0.380 | 0.0560 | 1.8 |
| 7 | 0.66 | 8.8 | 0.258 | 0.0553 | 0.8 |
| 8 | 0.68 | 8.8 | 0.283 | 0.0529 | 1.0 |
| 9 | 0.71 | 8.8 | 0.237 | 0.0543 | 0.7 |
| 10 | 0.74 | 8.8 | 0.236 | 0.0513 | 0.9 |
| 11 | 0.77 | 8.8 | 0.197 | 0.0513 | 0.6 |
| 12 | 0.79 | 8.8 | 0.213 | 0.0503 | 0.6 |
| 13 | 0.81 | 8.8 | 0.186 | 0.0504 | 0.6 |
| 14 | 0.83 | 8.8 | 0.145 | 0.0496 | 0.3 |
| 15 | 0.85 | 8.8 | 0.164 | 0.0514 | 0.3 |
| 16 | 0.87 | 8.8 | 0.169 | 0.0496 | 0.4 |
| 17 | 0.89 | 8.8 | 0.161 | 0.0502 | 0.3 |
| 18 | 0.91 | 8.8 | 0.122 | 0.0506 | 0.2 |
| 19 | 0.92 | 8.8 | 0.139 | 0.0525 | 0.2 |
| 20 | 0.94 | 8.8 | 0.107 | 0.0520 | 0.1 |
| 21 | 0.95 | 8.8 | 0.124 | 0.0534 | 0.2 |
| 22 | 0.97 | 8.8 | 0.121 | 0.0540 | 0.2 |
| 23 | 0.99 | 8.8 | 0.142 | 0.0559 | 0.2 |
| 24 | 1.00 | 8.8 | 0.120 | 0.0574 | 0.2 |
| 25 | 1.02 | 8.8 | 0.127 | 0.0594 | 0.2 |
| 26 | 1.03 | 8.8 | 0.112 | 0.0610 | 0.1 |
| 27 | 1.05 | 8.8 | 0.101 | 0.0609 | 0.1 |
| 28 | 1.06 | 8.8 | 0.116 | 0.0652 | 0.1 |
| 29 | 1.07 | 8.8 | 0.088 | 0.0695 | 0.1 |
| 30 | 1.09 | 8.8 | 0.083 | 0.0724 | 0.1 |
| 31 | 1.10 | 8.8 | 0.107 | 0.0715 | 0.1 |
| 32 | 1.11 | 8.8 | 0.098 | 0.0747 | 0.1 |
| 33 | 1.12 | 8.8 | 0.112 | 0.0796 | 0.1 |
| 34 | 1.14 | 8.8 | 0.110 | 0.0807 | 0.1 |
| 35 | 1.15 | 8.8 | 0.083 | 0.0841 | 0.1 |
| 36 | 1.17 | 8.8 | 0.112 | 0.0898 | 0.1 |
| 37 | 1.18 | 8.8 | 0.108 | 0.0900 | 0.1 |
| 38 | 1.20 | 8.8 | 0.113 | 0.0959 | 0.1 |
| 39 | 1.21 | 8.8 | 0.098 | 0.1045 | 0.1 |
| 40 | 1.22 | 8.8 | 0.097 | 0.1088 | 0.1 |
| 41 | 1.24 | 8.8 | 0.090 | 0.1143 | 0.0 |
| 42 | 1.26 | 8.8 | 0.089 | 0.1169 | 0.0 |
| 43 | 1.27 | 8.8 | 0.088 | 0.1237 | 0.0 |
| 44 | 1.29 | 8.8 | 0.102 | 0.1294 | 0.1 |
| 45 | 1.31 | 8.8 | 0.090 | 0.1391 | 0.0 |
| 46 | 1.33 | 8.8 | 0.091 | 0.1498 | 0.0 |
| 47 | 1.35 | 8.8 | 0.096 | 0.1601 | 0.0 |
| 48 | 1.37 | 8.8 | 0.090 | 0.1702 | 0.0 |
| 49 | 1.39 | 8.8 | 0.112 | 0.1796 | 0.0 |
| 50 | 1.41 | 8.8 | 0.129 | 0.1856 | 0.1 |
| 51 | 1.44 | 8.8 | 0.112 | 0.1957 | 0.0 |
| 52 | 1.48 | 8.8 | 0.080 | 0.1946 | 0.0 |
| 53 | 1.51 | 8.8 | 0.095 | 0.2003 | 0.0 |
| 54 | 1.56 | 8.8 | 0.150 | 0.2177 | 0.1 |
| 55 | 1.86 | 8.8 | 0.069 | 0.1878 | 0.0 |
| 56 | 1.90 | 8.8 | 0.063 | 0.1877 | 0.0 |
| 57 | 1.95 | 8.8 | 0.068 | 0.2111 | 0.0 |
| 58 | 2.02 | 8.8 | 0.036 | 0.1688 | 0.0 |
| 59 | 2.05 | 8.8 | 0.079 | 0.1674 | 0.0 |
| 60 | 2.08 | 8.8 | 0.051 | 0.1983 | 0.0 |
| 61 | 2.11 | 8.8 | 0.042 | 0.1957 | 0.0 |
| 62 | 2.15 | 8.8 | 0.061 | 0.1343 | 0.0 |
| 63 | 2.19 | 8.8 | 0.086 | 0.1345 | 0.0 |
| 64 | 2.21 | 8.8 | 0.115 | 0.1319 | 0.1 |
| 65 | 2.22 | 8.8 | 0.109 | 0.1454 | 0.1 |
| 66 | 2.23 | 8.8 | 0.088 | 0.1426 | 0.0 |
| 67 | 2.25 | 8.8 | 0.083 | 0.1613 | 0.0 |
| 68 | 2.29 | 8.8 | 0.062 | 0.1673 | 0.0 |
| 69 | 2.32 | 8.8 | 0.066 | 0.1550 | 0.0 |
| 70 | 2.34 | 8.8 | 0.100 | 0.1804 | 0.0 |
| 71 | 2.35 | 8.8 | 0.087 | 0.1824 | 0.0 |
| 72 | 2.37 | 8.8 | 0.106 | 0.1702 | 0.0 |
| 73 | 2.39 | 8.7 | 0.124 | 0.1661 | 0.1 |
| 74 | 2.42 | 8.7 | 0.038 | 0.1485 | 0.0 |
| 75 | 2.48 | 8.7 | 0.057 | 0.1430 | 0.0 |
| 76 | 2.51 | 8.7 | 0.064 | 0.0804 | 0.0 |
| 77 | 2.53 | 8.7 | 0.056 | 0.0896 | 0.0 |
| 78 | 2.55 | 8.7 | 0.068 | 0.0600 | 0.0 |
| 79 | 2.57 | 8.7 | 0.062 | 0.0582 | 0.0 |
| 80 | 2.61 | 8.7 | 0.044 | 0.0646 | 0.0 |
| 81 | 2.63 | 8.7 | 0.032 | 0.0593 | 0.0 |
| 82 | 2.64 | 8.7 | 0.053 | 0.0614 | 0.0 |
| 83 | 2.65 | 8.7 | 0.058 | 0.0648 | 0.0 |
| 84 | 2.67 | 8.7 | 0.055 | 0.0676 | 0.0 |
| 85 | 2.68 | 8.7 | 0.041 | 0.0647 | 0.0 |
| 86 | 2.69 | 8.7 | 0.042 | 0.0712 | 0.0 |
| 87 | 2.71 | 8.7 | 0.041 | 0.0813 | 0.0 |
| 88 | 2.72 | 8.7 | 0.050 | 0.0761 | 0.0 |
| 89 | 2.73 | 8.7 | 0.053 | 0.0719 | 0.0 |
| 90 | 2.74 | 8.7 | 0.036 | 0.0788 | 0.0 |
| 91 | 2.75 | 8.7 | 0.031 | 0.0760 | 0.0 |
| 92 | 2.76 | 8.7 | 0.051 | 0.0742 | 0.0 |
| 93 | 2.77 | 8.7 | 0.034 | 0.0791 | 0.0 |
| 94 | 2.78 | 8.7 | 0.038 | 0.0782 | 0.0 |
| 95 | 2.79 | 8.7 | 0.037 | 0.0819 | 0.0 |
| 96 | 2.81 | 8.7 | 0.038 | 0.0752 | 0.0 |
| 97 | 2.82 | 8.7 | 0.028 | 0.0912 | 0.0 |
| 98 | 2.83 | 8.7 | 0.056 | 0.1130 | 0.0 |
| 99 | 2.86 | 8.7 | 0.038 | 0.1488 | 0.0 |
| 100 | 5.90 | 8.2 | 0.066 | 0.0641 | 0.0 |
| 101 | 6.67 | 8.1 | 0.013 | 0.2972 | 0.0 |
| 102 | 6.68 | 8.1 | 0.016 | 0.2268 | 0.0 |
| 103 | 6.80 | 8.0 | 0.129 | 0.0347 | 0.3 |
| 104 | 7.04 | 8.0 | 0.011 | 0.2364 | 0.0 |
| 105 | 7.05 | 8.0 | 0.014 | 0.3736 | 0.0 |
| 106 | 7.05 | 8.0 | 0.014 | 0.2482 | 0.0 |
| 107 | 7.06 | 8.0 | 0.021 | 0.1681 | 0.0 |
| 108 | 7.06 | 8.0 | 0.019 | 0.2221 | 0.0 |
| 109 | 7.09 | 8.0 | 0.016 | the rule fails | 0.0 |
| 110 | 7.12 | 8.0 | 0.070 | 0.0834 | 0.2 |
| 111 | 7.17 | 7.9 | 0.121 | 0.0526 | 0.2 |
| 112 | 8.36 | 7.6 | 0.041 | 0.4088 | 0.1 |
| 113 | 8.40 | 7.6 | 0.061 | 0.1295 | 0.1 |
| 114 | 8.44 | 7.6 | 0.027 | 0.2508 | 0.0 |
| 115 | 8.48 | 7.6 | 0.131 | 0.0786 | 0.2 |
| 116 | 8.56 | 7.6 | 0.113 | 0.1449 | 0.1 |
| 117 | 8.59 | 7.6 | 0.049 | 0.3632 | 1.1 |
| 118 | 11.49 | 6.7 | 0.088 | 0.1566 | 0.0 |
| 119 | 11.52 | 6.7 | 0.083 | 0.1350 | 0.0 |
| 120 | 11.56 | 6.7 | 0.065 | 0.1042 | 0.0 |
| 121 | 11.59 | 6.7 | 0.085 | 0.1622 | 0.0 |
| 122 | 11.61 | 6.7 | 0.118 | 0.1426 | 0.2 |
| 123 | 11.66 | 6.7 | 0.143 | 0.0782 | 0.2 |
| 124 | 11.69 | 6.7 | 0.122 | 0.1194 | 0.1 |
| 125 | 11.72 | 6.7 | 0.139 | 0.0802 | 0.1 |
| 126 | 11.77 | 6.6 | 0.159 | 0.0910 | 0.2 |
| 127 | 11.81 | 6.6 | 0.155 | 0.0930 | 0.2 |
| 128 | 11.84 | 6.6 | 0.100 | 0.1395 | 0.1 |
| 129 | 11.88 | 6.6 | 0.174 | 0.0774 | 0.5 |
| 130 | 11.92 | 6.6 | 0.149 | 0.0681 | 0.2 |
| 131 | 11.99 | 6.6 | 0.246 | 0.0531 | 1.1 |
| 132 | 12.05 | 6.6 | 0.219 | 0.0669 | 0.4 |
| 133 | 12.12 | 6.5 | 0.241 | 0.0621 | 0.9 |
| 134 | 12.17 | 6.5 | 0.306 | 0.0658 | 0.9 |
| 135 | 12.21 | 6.5 | 0.216 | 0.0554 | 0.4 |

The heat capacity comes to 1.13 MJ/(m³ K), and the last column to 0.0508 W/(m K). The mean mode moves at 0.12 km/s and has a width of 0.12 THz, against a mean spacing between branches of 12.30/135 = 0.091 THz. Weighted by the particle conductivity, the median speed is 0.79 km/s, the median lifetime 3.6 ps and the median mean free path 2.9 nm.

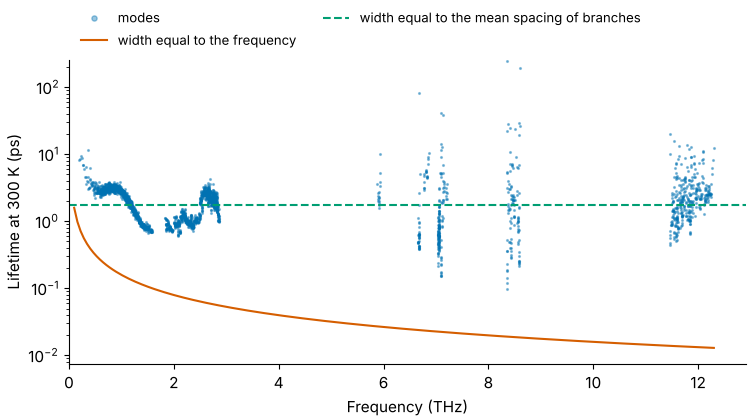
The lifetimes at 300 K of 2,500 modes of S293, picked at random from the mesh's distinct wave vectors. Modes below the dashed line overlap their neighbours, as do some above it where branches crowd. Below the solid line a mode would hardly oscillate, and none of those drawn lies there. The short lifetimes in flat branches from 7.1 THz up are probably artefacts of the rule for isotopes, which fails there.

#### The conductivity

Conductivities are in W/(m K). x, y and z are the Cartesian axes in which the conventional cell's unit vectors are a = (1.000, 0.000, −0.001), b = (0.000, 1.000, 0.000), c = (−0.674, 0.000, 0.738).

| T (K) | xx | yy | zz | yz | xz | xy | Mean as particles | Mean between branches | Mean in total | Width ÷ frequency, capped at 100%, mean by heat capacity |
| --- | --- | --- | --- | --- | --- | --- | --- | --- | --- | --- |
| 50 | 0.279 | 0.435 | 0.271 | 0.000 | −0.005 | 0.000 | 0.269 | 0.060 | 0.328 | 1.1% |
| 100 | 0.192 | 0.271 | 0.186 | 0.000 | −0.003 | 0.000 | 0.132 | 0.084 | 0.216 | 2.1% |
| 150 | 0.171 | 0.226 | 0.165 | 0.000 | −0.002 | 0.000 | 0.091 | 0.096 | 0.187 | 2.9% |
| 200 | 0.162 | 0.205 | 0.156 | 0.000 | −0.002 | 0.000 | 0.071 | 0.103 | 0.174 | 3.6% |
| 300 | 0.154 | 0.186 | 0.147 | 0.000 | −0.001 | 0.000 | 0.051 | 0.111 | 0.162 | 5.2% |
| 400 | 0.149 | 0.175 | 0.142 | 0.000 | −0.001 | 0.000 | 0.040 | 0.115 | 0.156 | 6.8% |
| 500 | 0.146 | 0.169 | 0.140 | 0.000 | −0.001 | 0.000 | 0.034 | 0.118 | 0.152 | 8.4% |
| 600 | 0.144 | 0.165 | 0.138 | 0.000 | 0.000 | 0.000 | 0.029 | 0.120 | 0.149 | 10.1% |
| 750 | 0.142 | 0.161 | 0.137 | 0.000 | 0.000 | 0.000 | 0.024 | 0.123 | 0.147 | 12.5% |
| 900 | 0.141 | 0.159 | 0.137 | 0.000 | 0.000 | 0.000 | 0.021 | 0.125 | 0.146 | 15.0% |

At 300 K the principal values are 0.146, 0.154 and 0.186, and the terms between branches give 69% of the mean. From 300 to 600 K the mean goes as T to the power −0.12, where particles with a classical heat capacity would give −1. The value at 50 K hangs on few modes, and is the least sure.

With the heat capacity C, the mean conductivity gives the diffusivity κ/C, which sets how fast a change of temperature spreads, and the effusivity √(κC), which sets how much heat a surface takes up.

| T (K) | κ (W/(m K)) | C (MJ/(m³ K)) | Diffusivity (mm²/s) | Effusivity (W √s/(m² K)) |
| --- | --- | --- | --- | --- |
| 100 | 0.216 | 0.902 | 0.240 | 440 |
| 300 | 0.162 | 1.13 | 0.143 | 430 |
| 600 | 0.149 | 1.18 | 0.127 | 420 |

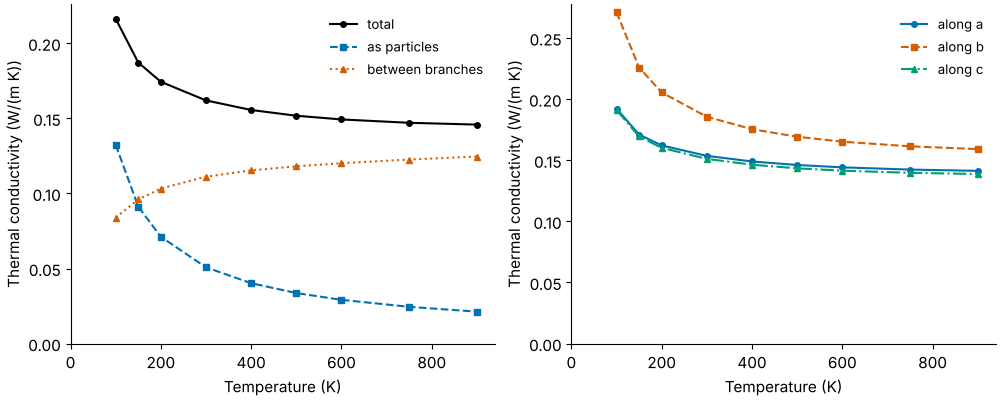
The lattice's thermal conductivity of S293, from the first run (on a mesh, with Lorentzian lines), as the mean over directions with its two parts (left), and in total along the conventional cell's axes (right).

#### Which phonons carry it

| Frequency (THz) | Particle conductivity at 300 K (mW/(m K)) |
| --- | --- |
| 0.00 to 0.62 | 31.4 |
| 0.62 to 1.23 | 9.9 |
| 1.23 to 1.85 | 0.6 |
| 1.85 to 2.46 | 0.5 |
| 2.46 to 3.08 | 0.5 |
| 3.08 to 3.69 | 0.0 |
| 3.69 to 4.31 | 0.0 |
| 4.31 to 4.92 | 0.0 |
| 4.92 to 5.54 | 0.0 |
| 5.54 to 6.15 | 0.0 |
| 6.15 to 6.77 | 0.0 |
| 6.77 to 7.38 | 0.7 |
| 7.38 to 8.00 | 0.0 |
| 8.00 to 8.61 | 1.7 |
| 8.61 to 9.23 | 0.0 |
| 9.23 to 9.84 | 0.0 |
| 9.84 to 10.46 | 0.0 |
| 10.46 to 11.07 | 0.0 |
| 11.07 to 11.69 | 0.4 |
| 11.69 to 12.30 | 5.0 |

| Mean free path up to (nm) | Share of the particle conductivity |
| --- | --- |
| 0.12 | 1.1% |
| 0.24 | 4.3% |
| 0.48 | 8.9% |
| 0.96 | 18.7% |
| 1.9 | 36.4% |
| 3.9 | 59.8% |
| 7.7 | 77.0% |
| 15 | 91.9% |
| 31 | 97.8% |

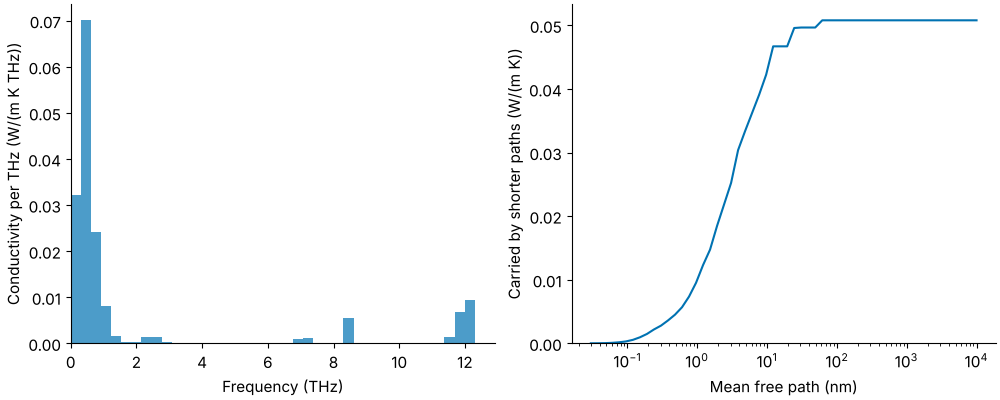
Which phonons of S293 carry the particle part of the conductivity at 300 K, by frequency (left) and accumulated over mean free path (right). Half of it comes from under 0.5 THz, and half from paths shorter than 2.9 nm.

Walls a distance L apart add a rate of about v/L to each mode. This is the mean conductivity with them, taking the terms between branches as unchanged, beside that of an isotopically pure crystal.

| T (K) | Large crystal | L = 10 nm | L = 30 nm | L = 100 nm | L = 1,000 nm | No isotopes |
| --- | --- | --- | --- | --- | --- | --- |
| 100 | 0.216 | 0.152 | 0.179 | 0.200 | 0.214 | unbounded in this theory |
| 300 | 0.162 | 0.148 | 0.155 | 0.159 | 0.162 | unbounded in this theory |
| 600 | 0.149 | 0.144 | 0.147 | 0.148 | 0.149 | unbounded in this theory |

#### Convergence

At 300 K, as means over directions in W/(m K):

| Run | Wave vectors | Range of the constants (Å) | As particles | Between branches | Total |
| --- | --- | --- | --- | --- | --- |
| Main | 72 | 6.91 | 0.051 | 0.111 | 0.162 |
| Coarser mesh | 32 | 6.91 | 0.037 | 0.115 | 0.152 |
| Coarser mesh and shorter range | 32 | 5.67 | 0.042 | 0.114 | 0.157 |

The runs' differences give an error bar on the mean at 300 K. Where the finer mesh gives more, what a mesh misses is taken to go as its spacing.

| Source | Arithmetic | Change (W/(m K)) |
| --- | --- | --- |
| Mesh, carried on to an endless one | (0.162 − 0.152)/(∛(72/32) − 1) | 0.032 |
| Range of the constants | 0.157 − 0.152 | 0.005 |

The root of the sum of their squares is 0.032 W/(m K).

A finite mesh misses the longest sound waves, and relaxation times treat collisions that keep the crystal momentum as if they resisted the flow. Both tend to make the value too low, and leaving out four-phonon scattering and defects makes it too high.

### The polymorph's values

At 300 K the mean is 0.16 ± 0.03 W/(m K). That bar is the mean's alone, and covers the mesh and the range of the third-order constants, but those constants weren't tested against DFT for S293. It doesn't cover the harmonic supercell's size, four-phonon scattering, the shift of frequencies with temperature or defects, which may matter more.

At 300 K S293 conducts 0.154, 0.186 and 0.151 W/(m K) along its conventional axes a, b and c. Half of its particle part comes from mean free paths under 2.9 nm, and grains of 30 nm would bring the mean down to 0.155 W/(m K).

The formula for the coherence counts beating within one layer, chain or molecular unit as flow, even where no force joins that unit to the next. So it can overstate the conductivity across weak bonds, and with it the mean, which the bar doesn't cover. The value of S293 at 300 K is finite only because the isotopes' width, which is overstated in its flat branches, stops modes that have almost no three-phonon decay. In a real crystal four-phonon scattering would limit them too. In S293 41% of the rms force at 300 K isn't harmonic, so its values at that temperature and above are rough. No separate long-range electric term is added to the phonons, so the splitting of longitudinal from transverse optical modes is missing at Γ and rough near it. The values are for a perfect crystal, and assume that the phase survives at each temperature.

The terms between branches here have Lorentzian lines, which overstate the pairs of modes that lie far apart in frequency. A rough test took the modes as damped oscillators instead, with 16 wave vectors, a small supercell and the widths found before. At 300 K it lowers the mean conductivity of S293 by 10%, or 11% in the worst direction. So the values with Lorentzians are probably too high by about that much, which their bars don't cover.

Further known sources of error: the Lorentzian lines, which overstate the terms between branches.

## Inelastic neutron scattering of polymorph S293

The phonons here are calculated in the learned interatomic potential that was used for the structure search.

A neutron that creates a phonon loses that phonon's energy, so the scattering at each momentum transfer Q maps the spectrum. For one mode of angular frequency ω and eigenvector e, the strength is |Σ b·exp(−Q·U·Q/2)·(Q·e)/√m|²·(n + 1)·ħ/(2ω). Σ runs over the primitive cell's N atoms, b is the natural element's coherent scattering length in pymatgen's table, U the atom's mean square displacement, m its mass and n the mode's occupation. The dynamical matrix is taken at Q with the atoms' positions in its phases, so e already holds the phase factor through which the atoms interfere. S(Q, E) is the sum of the strengths in an energy bin, averaged over the directions of Q, and divided by N and by the bin's width. Modes under 0.1 THz are left out.

### Polymorph S293

The phonons are the learned potential's, from a supercell of 1260 atoms. In each of 40 shells of Q, 0.25 1/Å thick, 100 vectors were drawn at random. The table gives S(Q, E) in thousandths of fm² per meV and atom, averaged over ranges of Q in 1/Å. Empty rows are skipped. Below the optical modes the scattering comes from few of the vectors, and is the least sure. Warming fills the low modes, but its thermal factor also weakens every one-phonon line, so the warm spectrum can lie under the cold one at high energies.

| Energy (meV) | 20 K, Q 0 to 2 | 20 K, Q 2 to 4 | 20 K, Q 4 to 6 | 20 K, Q 6 to 8 | 20 K, Q 8 to 10 | 300 K, Q 2 to 10 |
| --- | --- | --- | --- | --- | --- | --- |
| 0.0 to 1.3 | 3.8 | 50.6 | 142.5 | 274.5 | 332.9 | 378.1 |
| 1.3 to 2.6 | 20.2 | 231.8 | 487.6 | 785.2 | 1186.2 | 953.4 |
| 2.6 to 4.0 | 44.6 | 314.7 | 748.5 | 1286.3 | 1726.3 | 1048.5 |
| 4.0 to 5.3 | 43.5 | 302.4 | 743.4 | 1245.6 | 1741.8 | 826.1 |
| 5.3 to 6.6 | 17.1 | 108.8 | 292.5 | 490.0 | 680.3 | 283.2 |
| 6.6 to 7.9 | 2.4 | 14.6 | 38.4 | 63.8 | 88.0 | 26.0 |
| 7.9 to 9.3 | 9.0 | 65.1 | 157.2 | 276.5 | 373.3 | 102.9 |
| 9.3 to 10.6 | 10.3 | 72.1 | 183.4 | 316.9 | 432.2 | 110.8 |
| 10.6 to 11.9 | 18.9 | 94.1 | 263.9 | 454.8 | 624.0 | 162.0 |
| 23.8 to 25.1 | 0.3 | 2.5 | 6.2 | 10.5 | 15.4 | 2.6 |
| 26.4 to 27.8 | 0.6 | 4.2 | 11.3 | 19.5 | 26.9 | 4.1 |
| 27.8 to 29.1 | 0.4 | 1.8 | 4.9 | 8.7 | 13.4 | 2.1 |
| 29.1 to 30.4 | 2.9 | 14.7 | 39.9 | 75.6 | 102.6 | 15.6 |
| 34.4 to 35.7 | 1.9 | 7.0 | 20.8 | 39.2 | 55.7 | 7.9 |
| 46.3 to 47.6 | 0.0 | 1.0 | 2.3 | 3.8 | 5.8 | 0.9 |
| 47.6 to 48.9 | 0.4 | 7.9 | 15.9 | 26.4 | 44.0 | 6.1 |
| 48.9 to 50.3 | 0.3 | 5.1 | 10.3 | 18.1 | 29.2 | 4.0 |
| 50.3 to 51.6 | 0.1 | 1.4 | 2.7 | 4.6 | 8.0 | 1.1 |

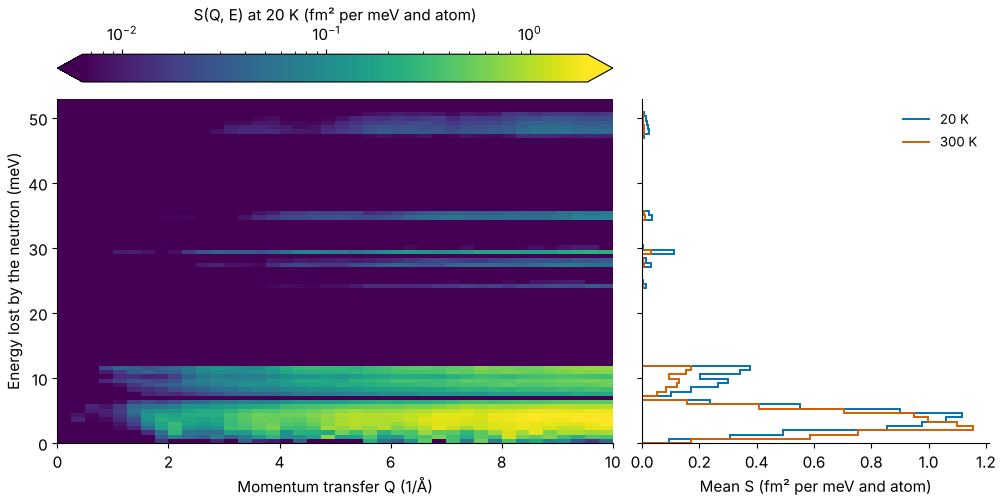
The coherent one-phonon scattering by a powder of S293 at 20 K (left, on a logarithmic scale), and its mean over Q from 2 to 10 1/Å at two temperatures (right). The speckle comes from sampling 100 vectors in each shell of Q.

These are the peaks of the mean spectrum at 20 K. A peak is a bin, 0.66 meV wide, that stands over three combined standard errors above the dip between it and any higher one. The search starts after the first bin that lies wholly above 0.1 THz, and at most the ten highest are listed.

| Energy (meV) | THz | S (fm² per meV and atom) | Standard error of S over ten batches of directions |
| --- | --- | --- | --- |
| 4.3 | 1.04 | 1.1168 | ±0.0071 |
| 9.6 | 2.32 | 0.3010 | ±0.0043 |
| 11.6 | 2.80 | 0.3765 | ±0.0034 |
| 24.1 | 5.84 | 0.0131 | ±0.0003 |
| 27.4 | 6.64 | 0.0309 | ±0.0003 |
| 29.4 | 7.11 | 0.1120 | ±0.0009 |
| 34.7 | 8.39 | 0.0356 | ±0.0006 |
| 47.9 | 11.59 | 0.0251 | ±0.0003 |

### Limits

As a test, six supercells were drawn from the harmonic phonons' own distribution of displacements, with zero-point motion. This is the rms force that the harmonic constants miss in them, as a share of the whole, at the first of 100, 300 and 600 K where it passes 40%. The test's supercell is smaller than the phonons', and has harmonic constants of its own. A large share need not shift an element's mean frequency much.

| T (K) | All atoms of S293 | Ti | Br | Sn | Pb |
| --- | --- | --- | --- | --- | --- |
| 300 | 41% | 33% | 46% | 30% | 36% |

The bars cover the sampling alone. Incoherent scattering, absorption, scattering by several phonons and the modes' widths are left out, as is which Q and E an instrument can reach. In S293 41% of the rms force at 300 K isn't harmonic, so its values at that temperature and above are rough. No separate long-range electric term is added to the phonons, so the splitting of longitudinal from transverse optical modes is missing at Γ and rough near it.

## Powder patterns and thermal motion of polymorph S293

DFT here is VASP in r²SCAN+rVV10.

The phonons here are calculated in the learned interatomic potential that was used for the structure search.

A powder pattern is how a laboratory would recognise the phase. The lines' places follow from the cell by Bragg's law, λ = 2d sin θ, and their strengths from the structure factor F = Σ f·exp(−2π² g·U·g)·exp(2πi g·r), summed over the atoms. Here g is the reciprocal vector of length 1/d, r an atom's place, U its tensor of mean square displacements, and f its scattering strength. For X-rays f starts at the atomic number and falls with sin θ/λ, and for neutrons it's a fixed length, which doesn't grow with the atomic number. Both come from standard tables for neutral, natural atoms. The wavelength is set to λ = 1.5406 Å (copper Kα₁) throughout.

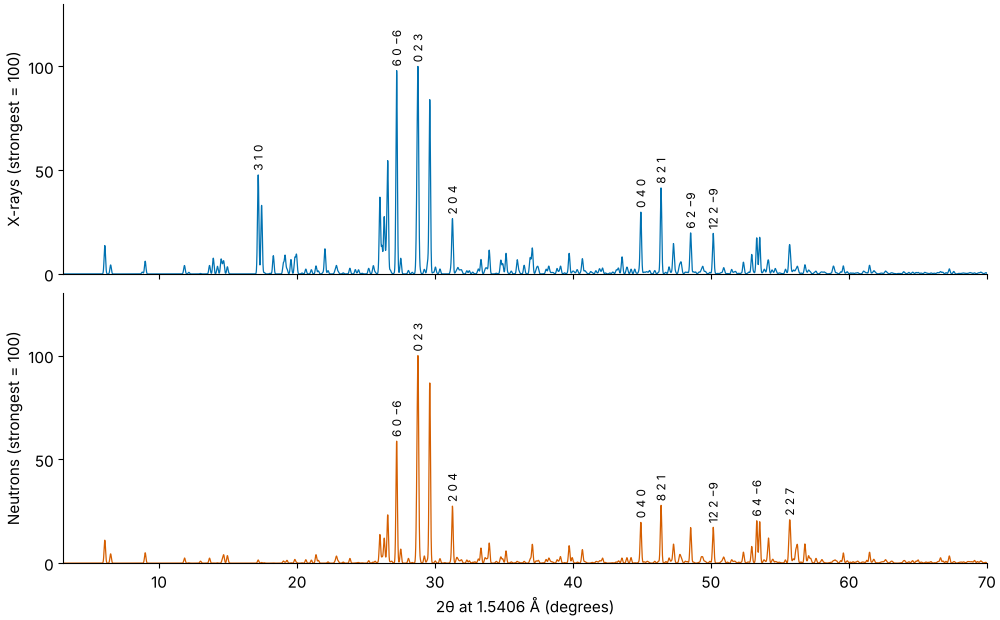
The calculated powder pattern of S293, for X-rays (top) and neutrons (bottom). Lines are given a full width of 0.12°, and some strong peaks are labelled, in the conventional cell of S293, by the reflection that adds the most at their top.

### Polymorph S293

DFT's static cell, in Cm, has a = 27.212, b = 8.064 and c = 19.683 Å, with α = 90.0°, β = 132.4° and γ = 90.0°. No thermal expansion could be calculated for it, so that cell is used, and a warm sample's lines would shift.

#### Thermal motion

An atom of mass m has U = Σ E·e·e*/(m·ω²), averaged over the mesh's wave vectors and summed over the branches, where E is a mode's energy with its zero-point part and e the atom's part of its eigenvector. These come from the learned potential's harmonic phonons, on a mesh of 10×6×6. A finite mesh misses a little of the longest waves' motion. At 300 K the distinct sites have the following, in Å², with B = 8π²U for the mean.

| Element and Wyckoff letter | x | y | z | Least U | Middle | Greatest | Mean U | B |
| --- | --- | --- | --- | --- | --- | --- | --- | --- |
| Ti a | 0.8205 | 0.5000 | 0.6519 | 0.0304 | 0.0322 | 0.0357 | 0.0328 | 2.59 |
| Ti a | 0.4835 | 0.5000 | 0.3817 | 0.0284 | 0.0313 | 0.0318 | 0.0305 | 2.41 |
| Ti a | 0.6059 | 0.0000 | 0.3460 | 0.0287 | 0.0313 | 0.0345 | 0.0315 | 2.49 |
| Ti a | 0.7797 | 0.5000 | 0.9416 | 0.0299 | 0.0355 | 0.0364 | 0.0339 | 2.68 |
| Ti a | 0.4402 | 0.5000 | 0.6742 | 0.0318 | 0.0342 | 0.0351 | 0.0337 | 2.66 |
| Ti a | 0.6732 | 0.0000 | 0.7447 | 0.0290 | 0.0342 | 0.0343 | 0.0325 | 2.56 |
| Br b | 0.6005 | 0.7524 | 0.9585 | 0.0325 | 0.0665 | 0.0871 | 0.0621 | 4.90 |
| Br b | 0.2900 | 0.2610 | 0.3430 | 0.0302 | 0.0636 | 0.0751 | 0.0563 | 4.45 |
| Br a | 0.2704 | 0.5000 | 0.1425 | 0.0316 | 0.0621 | 0.0763 | 0.0567 | 4.47 |
| Br a | 0.1279 | 0.5000 | 0.1576 | 0.0343 | 0.0517 | 0.0557 | 0.0473 | 3.73 |
| Br b | 0.7658 | 0.2632 | 0.6385 | 0.0341 | 0.0593 | 0.0717 | 0.0551 | 4.35 |
| Br b | 0.9542 | 0.2476 | 0.9770 | 0.0322 | 0.0596 | 0.0683 | 0.0534 | 4.22 |
| Br a | 0.4291 | 0.0000 | 0.7929 | 0.0327 | 0.0586 | 0.0732 | 0.0548 | 4.33 |
| Br a | 0.7910 | 0.5000 | 0.8347 | 0.0330 | 0.0555 | 0.0630 | 0.0505 | 3.99 |
| Br b | 0.4354 | 0.2665 | 0.2882 | 0.0314 | 0.0495 | 0.0554 | 0.0454 | 3.59 |
| Br b | 0.6236 | 0.2355 | 0.6532 | 0.0318 | 0.0660 | 0.0683 | 0.0554 | 4.37 |
| Br a | 0.5965 | 0.5000 | 0.4641 | 0.0299 | 0.0537 | 0.0666 | 0.0500 | 3.95 |
| Br a | 0.4638 | 0.5000 | 0.4792 | 0.0328 | 0.0532 | 0.0638 | 0.0499 | 3.94 |
| Br b | 0.6624 | 0.7634 | 0.3642 | 0.0316 | 0.0589 | 0.0682 | 0.0529 | 4.18 |
| Br a | 0.3301 | 0.5000 | 0.5374 | 0.0309 | 0.0533 | 0.0646 | 0.0496 | 3.91 |
| Br a | 0.5981 | 0.0000 | 0.4564 | 0.0316 | 0.0528 | 0.0542 | 0.0462 | 3.65 |
| Br b | 0.3294 | 0.7631 | 0.0314 | 0.0328 | 0.0614 | 0.0797 | 0.0580 | 4.58 |
| Br a | 0.5014 | 0.0000 | 0.1985 | 0.0314 | 0.0556 | 0.0601 | 0.0490 | 3.87 |
| Br a | 0.2830 | 0.0000 | 0.1618 | 0.0341 | 0.0525 | 0.0599 | 0.0488 | 3.85 |
| Br b | 0.4929 | 0.2633 | 0.6829 | 0.0341 | 0.0726 | 0.0847 | 0.0638 | 5.04 |
| Br a | 0.6676 | 0.5000 | 0.8650 | 0.0362 | 0.0612 | 0.0818 | 0.0597 | 4.72 |
| Br a | 0.4421 | 0.5000 | 0.7939 | 0.0330 | 0.0581 | 0.0686 | 0.0532 | 4.20 |
| Br a | 0.7854 | 0.0000 | 0.8224 | 0.0325 | 0.0557 | 0.0655 | 0.0512 | 4.05 |
| Br a | 0.6599 | 0.0000 | 0.8494 | 0.0344 | 0.0583 | 0.0701 | 0.0542 | 4.28 |
| Br a | 0.4605 | 0.0000 | 0.4711 | 0.0318 | 0.0532 | 0.0600 | 0.0484 | 3.82 |
| Br a | 0.3230 | 0.0000 | 0.5365 | 0.0322 | 0.0517 | 0.0643 | 0.0494 | 3.90 |
| Br a | 0.1275 | 0.0000 | 0.1602 | 0.0331 | 0.0566 | 0.0766 | 0.0555 | 4.38 |
| Br a | 0.4930 | 0.5000 | 0.1842 | 0.0334 | 0.0551 | 0.0684 | 0.0523 | 4.13 |
| Sn a | 0.1511 | 0.5000 | 0.0568 | 0.0320 | 0.0326 | 0.0342 | 0.0329 | 2.60 |
| Sn a | 0.5082 | 0.5000 | 0.0746 | 0.0309 | 0.0324 | 0.0339 | 0.0324 | 2.56 |
| Pb a | 0.3358 | 0.0000 | 0.3294 | 0.0292 | 0.0318 | 0.0339 | 0.0317 | 2.50 |

| T (K) | Mean U of Ti | Mean U of Br | Mean U of Sn | Mean U of Pb |
| --- | --- | --- | --- | --- |
| 0 | 0.0028 | 0.0042 | 0.0022 | 0.0019 |
| 100 | 0.0114 | 0.0183 | 0.0112 | 0.0107 |
| 200 | 0.0219 | 0.0359 | 0.0219 | 0.0212 |
| 300 | 0.0325 | 0.0536 | 0.0326 | 0.0317 |
| 400 | 0.0431 | 0.0714 | 0.0435 | 0.0422 |
| 600 | 0.0645 | 0.1070 | 0.0651 | 0.0632 |
| 900 | 0.0967 | 0.1605 | 0.0976 | 0.0948 |

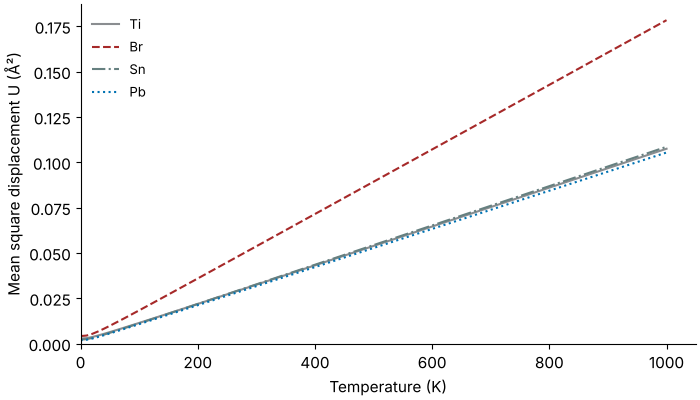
The harmonic mean square displacement along one direction in S293, averaged over directions and over each element's atoms. What remains at 0 K is zero-point motion.

#### The strongest X-ray line, worked through

For 6 0 −6, d = 3.2731 Å, so 2θ = 27.22° and sin θ/λ = 0.1528 per Å. Each element's sum is over its atoms in the calculated cell of 45, and holds their phases and thermal factors.

| Element | f (electrons) | Sum, real part | Imaginary part |
| --- | --- | --- | --- |
| Ti | 17.54 | −1.357 | −1.651 |
| Br | 29.96 | 11.750 | −27.953 |
| Sn | 43.14 | −1.615 | −0.939 |
| Pb | 73.41 | 0.912 | 0.227 |

Adding f times each sum gives |F| = 948.0 electrons. The line's strength is |F|² times the number of equivalent reflections, 2, times the Lorentz and polarisation factor (1 + cos²2θ)/(sin²θ·cos θ) = 33.3. Neutrons have the same form without the factor 1 + cos²2θ.

#### Lines

From 2θ = 3.1° to 70°, 167 distinct reflections reach 1% of the strongest for X-rays or for neutrons. These are the 150 strongest. Reflections that overlap are listed apart.

| h k l | d (Å) | 2θ (°) | Equivalents | X-ray F (electrons) | X-ray strength (strongest = 100) | Neutron F (fm) | Neutron strength (strongest = 100) |
| --- | --- | --- | --- | --- | --- | --- | --- |
| 0 0 1 | 14.5436 | 6.07 | 2 | 76.9 | 14.0 | 20.5 | 12.2 |
| 2 0 −1 | 13.6022 | 6.49 | 2 | 46.3 | 4.5 | 13.9 | 5.0 |
| 2 0 −2 | 9.8193 | 9.00 | 2 | 76.5 | 6.3 | 20.4 | 5.5 |
| 1 1 −1 | 7.4599 | 11.85 | 4 | 50.8 | 3.2 | 13.0 | 2.6 |
| 2 0 1 | 6.4769 | 13.66 | 2 | 95.2 | 4.2 | 21.4 | 2.7 |
| 2 0 −3 | 6.3508 | 13.93 | 2 | 132.3 | 7.8 | 4.1 | 0.1 |
| 4 0 −1 | 6.2174 | 14.23 | 2 | 94.4 | 3.8 | 5.7 | 0.2 |
| 4 0 −3 | 6.1056 | 14.50 | 2 | 129.4 | 6.9 | 2.2 | 0.0 |
| 1 1 1 | 6.0649 | 14.59 | 4 | 60.6 | 3.0 | 13.1 | 1.8 |
| 1 1 −2 | 6.0253 | 14.69 | 4 | 86.4 | 6.0 | 20.3 | 4.2 |
| 3 1 −1 | 5.9193 | 14.95 | 4 | 67.6 | 3.5 | 20.2 | 4.0 |
| 3 1 0 | 5.1545 | 17.19 | 4 | 290.5 | 48.9 | 15.1 | 1.7 |
| 3 1 −3 | 5.0825 | 17.43 | 4 | 245.2 | 33.9 | 7.0 | 0.3 |
| 0 0 3 | 4.8479 | 18.29 | 2 | 188.2 | 9.0 | 5.0 | 0.1 |
| 1 1 2 | 4.6636 | 19.01 | 4 | 104.3 | 5.1 | 13.6 | 1.1 |
| 1 1 −3 | 4.6336 | 19.14 | 4 | 139.1 | 9.0 | 8.3 | 0.4 |
| 2 0 2 | 4.6010 | 19.28 | 2 | 101.9 | 2.4 | 22.5 | 1.5 |
| 6 0 −3 | 4.5341 | 19.56 | 2 | 169.0 | 6.3 | 5.3 | 0.1 |
| 5 1 −2 | 4.4703 | 19.84 | 4 | 133.1 | 7.6 | 18.7 | 2.0 |
| 5 1 −3 | 4.4439 | 19.96 | 4 | 147.3 | 9.2 | 7.7 | 0.3 |
| 6 0 −4 | 4.2998 | 20.64 | 2 | 109.7 | 2.4 | 26.6 | 1.8 |
| 3 1 1 | 4.2186 | 21.04 | 4 | 73.9 | 2.1 | 18.0 | 1.6 |
| 3 1 −4 | 4.1529 | 21.38 | 4 | 103.5 | 4.0 | 30.6 | 4.5 |
| 5 1 −1 | 4.1205 | 21.55 | 4 | 63.6 | 1.5 | 17.6 | 1.5 |
| 0 2 0 | 4.0322 | 22.03 | 2 | 267.5 | 12.4 | 1.5 | 0.0 |
| 4 0 1 | 3.9925 | 22.25 | 2 | 98.1 | 1.6 | 17.2 | 0.7 |
| 4 0 −5 | 3.9043 | 22.76 | 2 | 92.3 | 1.4 | 19.3 | 0.8 |
| 6 0 −1 | 3.8889 | 22.85 | 2 | 97.0 | 1.5 | 23.8 | 1.2 |
| 0 2 1 | 3.8856 | 22.87 | 4 | 88.5 | 2.5 | 24.2 | 2.5 |
| 2 2 −2 | 3.7299 | 23.84 | 4 | 97.0 | 2.8 | 25.3 | 2.5 |
| 1 1 3 | 3.6705 | 24.23 | 4 | 86.7 | 2.1 | 5.7 | 0.1 |
| 0 0 4 | 3.6359 | 24.46 | 2 | 119.9 | 2.0 | 12.8 | 0.3 |
| 5 1 −5 | 3.5312 | 25.20 | 4 | 75.3 | 1.5 | 18.2 | 1.2 |
| 7 1 −3 | 3.4847 | 25.54 | 4 | 119.7 | 3.6 | 7.1 | 0.2 |
| 2 2 1 | 3.4230 | 26.01 | 4 | 392.3 | 37.7 | 67.8 | 15.2 |
| 2 2 −3 | 3.4040 | 26.16 | 4 | 228.4 | 12.6 | 27.3 | 2.4 |
| 3 1 −5 | 3.3960 | 26.22 | 4 | 73.9 | 1.3 | 18.5 | 1.1 |
| 4 2 −1 | 3.3830 | 26.32 | 4 | 341.6 | 27.9 | 63.7 | 13.2 |
| 4 2 −3 | 3.3647 | 26.47 | 4 | 210.9 | 10.5 | 24.5 | 1.9 |
| 6 0 0 | 3.3512 | 26.58 | 2 | 684.2 | 54.8 | 126.8 | 25.6 |
| 8 0 −3 | 3.3287 | 26.76 | 2 | 128.3 | 1.9 | 19.4 | 0.6 |
| 6 0 −6 | 3.2731 | 27.22 | 2 | 948.0 | 100.0 | 205.5 | 64.1 |
| 4 0 2 | 3.2384 | 27.52 | 2 | 266.8 | 7.7 | 70.9 | 7.5 |
| 4 0 −6 | 3.1754 | 28.08 | 2 | 128.2 | 1.7 | 42.0 | 2.5 |
| 8 0 −2 | 3.1087 | 28.69 | 2 | 559.6 | 31.2 | 156.8 | 33.8 |
| 0 2 3 | 3.1000 | 28.78 | 4 | 684.5 | 92.7 | 191.3 | 100.0 |
| 5 1 1 | 3.0863 | 28.91 | 4 | 108.8 | 2.3 | 28.5 | 2.2 |
| 8 0 −6 | 3.0528 | 29.23 | 2 | 153.8 | 2.3 | 53.6 | 3.8 |
| 2 2 2 | 3.0325 | 29.43 | 4 | 83.8 | 1.3 | 19.3 | 1.0 |
| 7 1 −1 | 3.0283 | 29.47 | 4 | 89.8 | 1.5 | 12.3 | 0.4 |
| 5 1 −6 | 3.0267 | 29.49 | 4 | 131.8 | 3.3 | 10.1 | 0.3 |
| 6 2 −3 | 3.0131 | 29.62 | 4 | 676.7 | 85.1 | 192.3 | 95.7 |
| 1 1 −5 | 2.9748 | 30.01 | 4 | 85.1 | 1.3 | 19.4 | 1.0 |
| 7 1 −6 | 2.9719 | 30.04 | 4 | 110.9 | 2.2 | 9.8 | 0.2 |
| 6 2 −4 | 2.9412 | 30.37 | 4 | 117.7 | 2.4 | 31.2 | 2.4 |
| 3 1 3 | 2.8670 | 31.17 | 4 | 106.3 | 1.9 | 16.2 | 0.6 |
| 2 0 4 | 2.8583 | 31.27 | 2 | 571.1 | 27.0 | 160.9 | 30.3 |
| 2 0 −6 | 2.8308 | 31.58 | 2 | 74.1 | 0.4 | 46.4 | 2.5 |
| 9 1 −4 | 2.8231 | 31.67 | 4 | 127.7 | 2.6 | 25.7 | 1.5 |
| 6 2 −5 | 2.7682 | 32.31 | 4 | 101.0 | 1.6 | 27.5 | 1.7 |
| 8 0 −7 | 2.7535 | 32.49 | 2 | 144.8 | 1.6 | 33.7 | 1.2 |
| 0 2 4 | 2.7002 | 33.15 | 4 | 106.7 | 1.7 | 28.3 | 1.7 |
| 10 0 −4 | 2.6856 | 33.34 | 2 | 315.0 | 7.1 | 88.0 | 8.0 |
| 10 0 −6 | 2.6627 | 33.63 | 2 | 53.4 | 0.2 | 38.1 | 1.5 |
| 2 2 3 | 2.6575 | 33.70 | 4 | 121.2 | 2.1 | 20.5 | 0.9 |
| 5 1 2 | 2.6518 | 33.77 | 4 | 90.2 | 1.1 | 25.6 | 1.3 |
| 2 2 −5 | 2.6397 | 33.93 | 4 | 290.9 | 11.7 | 72.9 | 10.7 |
| 6 2 0 | 2.5773 | 34.78 | 4 | 181.7 | 4.3 | 24.4 | 1.1 |
| 1 3 −2 | 2.5772 | 34.78 | 4 | 108.7 | 1.6 | 27.6 | 1.5 |
| 10 0 −3 | 2.5680 | 34.91 | 2 | 139.4 | 1.3 | 24.6 | 0.6 |
| 8 2 −3 | 2.5670 | 34.92 | 4 | 145.2 | 2.7 | 16.1 | 0.5 |
| 8 2 −5 | 2.5510 | 35.15 | 4 | 281.4 | 10.2 | 58.9 | 6.5 |
| 3 3 0 | 2.4949 | 35.97 | 4 | 167.9 | 3.4 | 17.0 | 0.5 |
| 4 2 −6 | 2.4947 | 35.97 | 4 | 144.2 | 2.5 | 5.4 | 0.1 |
| 3 3 −3 | 2.4866 | 36.09 | 4 | 108.4 | 1.4 | 16.3 | 0.5 |
| 8 2 −2 | 2.4619 | 36.47 | 4 | 189.7 | 4.3 | 23.1 | 0.9 |
| 3 1 4 | 2.4355 | 36.88 | 4 | 157.1 | 2.9 | 20.7 | 0.7 |
| 8 2 −6 | 2.4339 | 36.90 | 4 | 152.6 | 2.7 | 3.0 | 0.0 |
| 1 3 2 | 2.4326 | 36.92 | 4 | 150.7 | 2.6 | 30.7 | 1.6 |
| 1 3 −3 | 2.4283 | 36.99 | 4 | 122.5 | 1.7 | 10.6 | 0.2 |
| 0 0 6 | 2.4239 | 37.06 | 2 | 444.5 | 11.3 | 104.0 | 9.2 |
| 5 3 −2 | 2.4039 | 37.38 | 4 | 122.0 | 1.7 | 17.2 | 0.5 |
| 5 3 −3 | 2.3997 | 37.45 | 4 | 124.5 | 1.7 | 7.0 | 0.1 |
| 11 1 −6 | 2.3524 | 38.23 | 4 | 139.4 | 2.1 | 21.7 | 0.8 |
| 3 3 −4 | 2.3505 | 38.26 | 4 | 104.7 | 1.2 | 32.6 | 1.7 |
| 2 2 −6 | 2.3168 | 38.84 | 4 | 122.7 | 1.6 | 11.6 | 0.2 |
| 9 1 −8 | 2.3156 | 38.86 | 4 | 107.0 | 1.2 | 31.9 | 1.6 |
| 6 2 −7 | 2.3023 | 39.09 | 4 | 151.0 | 2.3 | 44.5 | 3.1 |
| 4 0 4 | 2.3005 | 39.13 | 2 | 158.3 | 1.3 | 15.8 | 0.2 |
| 12 0 −6 | 2.2670 | 39.73 | 2 | 450.4 | 9.9 | 110.9 | 9.3 |
| 10 2 −5 | 2.2552 | 39.95 | 4 | 82.8 | 0.7 | 43.9 | 2.9 |
| 8 0 1 | 2.2367 | 40.29 | 2 | 168.2 | 1.3 | 5.3 | 0.0 |
| 4 2 −7 | 2.2156 | 40.69 | 4 | 276.1 | 7.1 | 68.1 | 6.7 |
| 10 2 −3 | 2.1660 | 41.66 | 4 | 133.9 | 1.6 | 23.5 | 0.8 |
| 10 2 −7 | 2.1421 | 42.15 | 4 | 176.5 | 2.7 | 43.3 | 2.5 |
| 5 3 1 | 2.0943 | 43.16 | 4 | 143.2 | 1.7 | 15.7 | 0.3 |
| 7 1 −9 | 2.0888 | 43.28 | 4 | 153.4 | 1.9 | 16.1 | 0.3 |
| 6 2 −8 | 2.0765 | 43.55 | 4 | 160.9 | 2.1 | 41.2 | 2.2 |
| 5 3 −6 | 2.0753 | 43.58 | 4 | 134.1 | 1.4 | 8.4 | 0.1 |
| 11 1 −2 | 2.0753 | 43.58 | 4 | 199.4 | 3.2 | 11.4 | 0.2 |
| 2 0 6 | 2.0611 | 43.89 | 2 | 187.3 | 1.4 | 45.7 | 1.3 |
| 2 2 −7 | 2.0475 | 44.20 | 4 | 64.3 | 0.3 | 32.3 | 1.3 |
| 2 0 −8 | 2.0466 | 44.22 | 2 | 231.9 | 2.1 | 52.2 | 1.7 |
| 11 1 −9 | 2.0354 | 44.48 | 4 | 157.7 | 1.9 | 11.3 | 0.2 |
| 0 4 0 | 2.0161 | 44.92 | 2 | 900.2 | 30.2 | 187.3 | 21.3 |
| 5 1 −9 | 1.9889 | 45.57 | 4 | 141.4 | 1.4 | 7.9 | 0.1 |
| 8 2 1 | 1.9559 | 46.39 | 4 | 781.9 | 42.3 | 163.7 | 30.7 |
| 10 2 −1 | 1.9335 | 46.96 | 4 | 194.8 | 2.6 | 36.8 | 1.5 |
| 8 2 −9 | 1.9211 | 47.28 | 4 | 362.1 | 8.7 | 64.1 | 4.6 |
| 14 0 −8 | 1.9201 | 47.30 | 2 | 420.8 | 5.9 | 100.5 | 5.6 |
| 6 0 4 | 1.9059 | 47.68 | 2 | 211.7 | 1.5 | 33.8 | 0.6 |
| 6 2 3 | 1.9033 | 47.75 | 4 | 219.7 | 3.1 | 57.9 | 3.7 |
| 10 2 −9 | 1.8999 | 47.84 | 4 | 263.1 | 4.5 | 46.1 | 2.3 |
| 6 2 −9 | 1.8743 | 48.53 | 4 | 562.6 | 19.8 | 132.4 | 18.6 |
| 0 2 7 | 1.8469 | 49.30 | 4 | 155.8 | 1.5 | 49.7 | 2.6 |
| 12 2 −3 | 1.8432 | 49.40 | 4 | 216.2 | 2.8 | 52.8 | 2.9 |
| 12 2 −9 | 1.8169 | 50.17 | 4 | 570.4 | 18.9 | 135.5 | 18.5 |
| 4 2 5 | 1.7919 | 50.92 | 4 | 199.8 | 2.2 | 46.7 | 2.1 |
| 4 2 −9 | 1.7730 | 51.50 | 4 | 193.9 | 2.1 | 36.2 | 1.3 |
| 4 0 −10 | 1.7460 | 52.36 | 2 | 454.8 | 5.4 | 106.2 | 5.3 |
| 6 4 0 | 1.7276 | 52.96 | 4 | 431.5 | 9.5 | 97.8 | 8.8 |
| 6 4 −6 | 1.7166 | 53.33 | 4 | 584.4 | 17.2 | 156.3 | 22.2 |
| 4 4 2 | 1.7115 | 53.50 | 4 | 153.0 | 1.2 | 51.9 | 2.4 |
| 14 2 −5 | 1.7102 | 53.54 | 4 | 580.9 | 16.9 | 150.0 | 20.3 |
| 16 0 −8 | 1.7003 | 53.88 | 2 | 277.0 | 1.9 | 46.2 | 1.0 |
| 14 2 −9 | 1.6937 | 54.10 | 4 | 216.0 | 2.3 | 46.7 | 1.9 |
| 8 4 −2 | 1.6915 | 54.18 | 4 | 339.2 | 5.6 | 119.0 | 12.5 |
| 8 4 −6 | 1.6823 | 54.50 | 4 | 99.8 | 0.5 | 40.3 | 1.4 |
| 11 3 −2 | 1.6779 | 54.66 | 4 | 226.5 | 2.4 | 26.2 | 0.6 |
| 0 2 8 | 1.6573 | 55.39 | 4 | 166.0 | 1.3 | 40.2 | 1.4 |
| 2 2 7 | 1.6494 | 55.68 | 4 | 465.3 | 9.9 | 131.2 | 14.6 |
| 2 4 4 | 1.6475 | 55.75 | 4 | 355.4 | 5.8 | 123.2 | 12.8 |
| 16 0 −10 | 1.6470 | 55.77 | 2 | 260.9 | 1.6 | 65.5 | 1.8 |
| 2 2 −9 | 1.6409 | 56.00 | 4 | 179.9 | 1.5 | 36.0 | 1.1 |
| 12 0 −12 | 1.6365 | 56.16 | 2 | 273.6 | 1.7 | 120.8 | 6.1 |
| 14 0 −2 | 1.6337 | 56.26 | 2 | 371.3 | 3.1 | 141.4 | 8.3 |
| 8 0 4 | 1.6192 | 56.81 | 2 | 426.3 | 4.0 | 148.9 | 9.1 |
| 10 4 −4 | 1.6123 | 57.08 | 4 | 198.8 | 1.7 | 67.2 | 3.7 |
| 8 2 −11 | 1.6089 | 57.21 | 4 | 133.7 | 0.8 | 45.6 | 1.7 |
| 14 0 −12 | 1.5984 | 57.62 | 2 | 235.6 | 1.2 | 77.2 | 2.4 |
| 8 0 −12 | 1.5877 | 58.05 | 2 | 169.5 | 0.6 | 62.2 | 1.5 |
| 3 5 0 | 1.5681 | 58.84 | 4 | 205.4 | 1.7 | 21.2 | 0.3 |
| 3 5 −3 | 1.5660 | 58.93 | 4 | 189.9 | 1.5 | 21.6 | 0.4 |
| 14 2 −11 | 1.5643 | 59.00 | 4 | 104.8 | 0.4 | 41.2 | 1.3 |
| 0 4 6 | 1.5500 | 59.60 | 4 | 292.5 | 3.4 | 80.4 | 4.9 |
| 6 0 −12 | 1.5109 | 61.30 | 2 | 171.7 | 0.5 | 61.7 | 1.4 |
| 12 4 −6 | 1.5065 | 61.50 | 4 | 295.0 | 3.2 | 85.8 | 5.4 |
| 18 0 −12 | 1.4333 | 65.02 | 2 | 181.7 | 0.5 | 69.2 | 1.6 |
| 10 2 −13 | 1.4020 | 66.66 | 4 | 132.9 | 0.5 | 51.7 | 1.7 |
| 14 4 −8 | 1.3904 | 67.28 | 4 | 274.5 | 2.3 | 74.8 | 3.6 |

### Limits

As a test, six supercells were drawn from the harmonic phonons' own distribution of displacements, with zero-point motion. This is the rms force that the harmonic constants miss in them, as a share of the whole, at the first of 100, 300 and 600 K where it passes 40%. The test's supercell is smaller than the phonons', and has harmonic constants of its own. A large share need not shift an element's mean frequency much.

| T (K) | All atoms of S293 | Ti | Br | Sn | Pb |
| --- | --- | --- | --- | --- | --- |
| 300 | 41% | 33% | 46% | 30% | 36% |

Texture, absorption, anomalous scattering and diffuse scattering are left out. No thermal expansion could be calculated for S293, so its cell is the static one, and a warm sample's lines would shift. In S293 41% of the rms force at 300 K isn't harmonic, so its values at that temperature and above are rough. No separate long-range electric term is added to the phonons, so the splitting of longitudinal from transverse optical modes is missing at Γ and rough near it.



Further known sources of error: the form of the fit or interpolation; the mesh of k-points or wave vectors.

## Local structure and the atoms' vibrations of polymorph S293

The phonons here are calculated in the learned interatomic potential that was used for the structure search.

Total scattering and X-ray absorption fine structure see distances between atoms, blurred by vibration. Neighbours tend to move together, so the blur is less than their separate motions would give. For two atoms joined by the unit vector d, the mean square relative displacement is σ² = d·U₁·d + d·U₂·d − 2⟨(d·u₁)(d·u₂)⟩, where U is an atom's own mean square displacement and the last term is summed over all the phonons with their phases.

### Polymorph S293

The phonons are the learned potential's, from a supercell of 1260 atoms and a mesh of 10×6×6 wave vectors. Distances are those of its static structure, with no thermal expansion.

#### Near contacts

Each row is a set of contacts that symmetry makes equal, in the first shell of its two elements. Two elements are listed if their shortest distance is within 1.25 times the larger of their nearest-neighbour distances. A shell ends at the widest gap in their distances that begins within 1.35 times the shortest. σ² is in Å². The last column is the share of the two atoms' separate motion at 300 K that their moving together removes.

| Pair | Length (Å) | In the primitive cell | σ² at 20 K | σ² at 100 K | σ² at 200 K | σ² at 300 K | σ² at 450 K | σ² at 600 K | Correlation |
| --- | --- | --- | --- | --- | --- | --- | --- | --- | --- |
| Ti–Br | 2.309 | 1 | 0.0015 | 0.0016 | 0.0018 | 0.0023 | 0.0031 | 0.0039 | 96% |
| Ti–Br | 2.310 | 1 | 0.0015 | 0.0016 | 0.0018 | 0.0023 | 0.0031 | 0.0039 | 96% |
| Ti–Br | 2.311 | 1 | 0.0015 | 0.0016 | 0.0018 | 0.0023 | 0.0031 | 0.0040 | 96% |
| Ti–Br | 2.312 | 1 | 0.0015 | 0.0016 | 0.0019 | 0.0023 | 0.0031 | 0.0040 | 96% |
| Ti–Br | 2.312 | 1 | 0.0015 | 0.0016 | 0.0018 | 0.0023 | 0.0031 | 0.0039 | 96% |
| Ti–Br | 2.313 | 1 | 0.0015 | 0.0016 | 0.0019 | 0.0023 | 0.0031 | 0.0040 | 97% |
| Ti–Br | 2.313 | 1 | 0.0015 | 0.0016 | 0.0019 | 0.0023 | 0.0031 | 0.0040 | 97% |
| Ti–Br | 2.314 | 1 | 0.0015 | 0.0016 | 0.0019 | 0.0023 | 0.0031 | 0.0040 | 97% |
| Ti–Br | 2.314 | 2 | 0.0015 | 0.0016 | 0.0019 | 0.0023 | 0.0031 | 0.0040 | 97% |
| Ti–Br | 2.315 | 2 | 0.0015 | 0.0016 | 0.0019 | 0.0023 | 0.0031 | 0.0040 | 96% |
| Ti–Br | 2.315 | 2 | 0.0015 | 0.0016 | 0.0019 | 0.0023 | 0.0031 | 0.0040 | 97% |
| Ti–Br | 2.315 | 1 | 0.0015 | 0.0016 | 0.0019 | 0.0023 | 0.0031 | 0.0040 | 97% |
| Ti–Br | 2.316 | 1 | 0.0015 | 0.0016 | 0.0019 | 0.0023 | 0.0031 | 0.0040 | 96% |
| Ti–Br | 2.316 | 1 | 0.0015 | 0.0016 | 0.0019 | 0.0023 | 0.0031 | 0.0040 | 96% |
| Ti–Br | 2.316 | 1 | 0.0015 | 0.0016 | 0.0019 | 0.0023 | 0.0032 | 0.0040 | 96% |
| Ti–Br | 2.317 | 2 | 0.0015 | 0.0016 | 0.0019 | 0.0023 | 0.0031 | 0.0040 | 97% |
| Ti–Br | 2.317 | 2 | 0.0015 | 0.0016 | 0.0019 | 0.0023 | 0.0031 | 0.0040 | 96% |
| Ti–Br | 2.318 | 2 | 0.0015 | 0.0016 | 0.0019 | 0.0023 | 0.0031 | 0.0040 | 97% |
| Sn–Br | 2.431 | 1 | 0.0013 | 0.0014 | 0.0017 | 0.0023 | 0.0032 | 0.0041 | 96% |
| Sn–Br | 2.431 | 1 | 0.0013 | 0.0014 | 0.0017 | 0.0023 | 0.0032 | 0.0042 | 97% |
| Sn–Br | 2.432 | 1 | 0.0013 | 0.0014 | 0.0017 | 0.0023 | 0.0032 | 0.0042 | 97% |
| Sn–Br | 2.434 | 1 | 0.0013 | 0.0014 | 0.0018 | 0.0023 | 0.0032 | 0.0042 | 97% |
| Sn–Br | 2.435 | 2 | 0.0013 | 0.0014 | 0.0018 | 0.0023 | 0.0032 | 0.0042 | 97% |
| Sn–Br | 2.435 | 2 | 0.0013 | 0.0014 | 0.0018 | 0.0023 | 0.0032 | 0.0042 | 96% |
| Pb–Br | 2.516 | 2 | 0.0013 | 0.0014 | 0.0019 | 0.0026 | 0.0037 | 0.0049 | 96% |
| Pb–Br | 2.520 | 1 | 0.0013 | 0.0014 | 0.0020 | 0.0027 | 0.0038 | 0.0050 | 96% |
| Pb–Br | 2.524 | 1 | 0.0013 | 0.0014 | 0.0020 | 0.0027 | 0.0039 | 0.0051 | 96% |

Where a shell is narrow, a measurement sees its thermal σ² and the static variance of its lengths added together. By kind, and split at any gap of over 0.2 Å, these are:

| Pair | Contacts in the primitive cell | Mean length (Å) | Static variance (Å²) | Thermal σ² at 20 K (Å²) | At 300 K | Range of lengths (Å) | Range of σ² at 300 K |
| --- | --- | --- | --- | --- | --- | --- | --- |
| Ti–Br | 24 | 2.315 | 0.0000 | 0.0015 | 0.0023 | 2.309 to 2.318 | 0.0023 to 0.0023 |
| Sn–Br | 8 | 2.434 | 0.0000 | 0.0013 | 0.0023 | 2.431 to 2.435 | 0.0023 to 0.0023 |
| Pb–Br | 4 | 2.519 | 0.0000 | 0.0013 | 0.0027 | 2.516 to 2.524 | 0.0026 to 0.0027 |

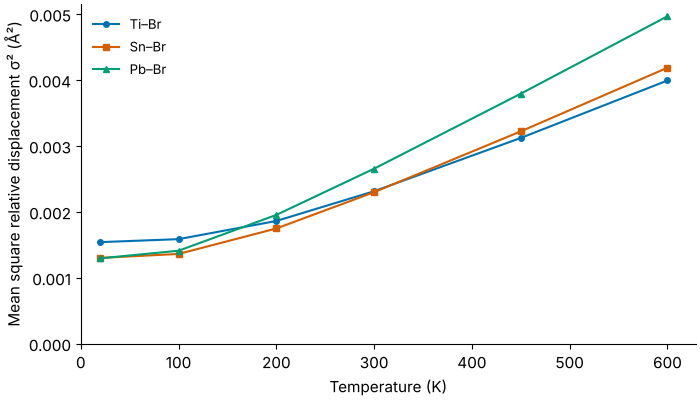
The mean σ² of each kind of near contact in S293. A stiff bond has a small value that rises slowly.

#### Pair distribution

Every pair within 13.5 Å adds a Gaussian of variance σ² at its distance. With ρᵢⱼ(r) the pairs of two elements per Å and per atom, each counted from both of its atoms, ρ the atoms per Å³ and w an element's weight, G(r) = Σ wᵢ·wⱼ·ρᵢⱼ(r)/(⟨w⟩²·r) − 4πr·ρ. Here ρ = 1/34.648. For X-rays w is taken as the atomic number, and for neutrons it is the natural element's scattering length in pymatgen's table. That length is negative for Ti, whose pairs with the other elements give negative peaks. At 300 K, in 1/Å²:

| r (Å) | X-rays | neutrons |
| --- | --- | --- |
| 1.20 | −0.44 | −0.44 |
| 1.30 | −0.47 | −0.47 |
| 1.40 | −0.51 | −0.51 |
| 1.50 | −0.54 | −0.54 |
| 1.60 | −0.58 | −0.58 |
| 1.70 | −0.62 | −0.62 |
| 1.80 | −0.65 | −0.65 |
| 1.90 | −0.69 | −0.69 |
| 2.00 | −0.73 | −0.73 |
| 2.10 | −0.76 | −0.76 |
| 2.20 | −0.65 | −0.98 |
| 2.30 | 1.52 | −3.67 |
| 2.40 | 1.08 | −0.01 |
| 2.50 | 0.95 | 0.83 |
| 2.60 | −0.58 | −0.61 |
| 2.70 | −0.98 | −0.98 |
| 2.80 | −1.01 | −1.01 |
| 2.90 | −1.05 | −1.05 |
| 3.00 | −1.07 | −1.07 |
| 3.10 | −1.08 | −1.06 |
| 3.20 | −1.05 | −0.99 |
| 3.30 | −0.95 | −0.81 |
| 3.40 | −0.72 | −0.44 |
| 3.50 | −0.26 | 0.28 |
| 3.60 | 0.58 | 1.59 |
| 3.70 | 1.69 | 3.29 |
| 3.80 | 2.39 | 4.34 |
| 3.90 | 2.32 | 4.16 |
| 4.00 | 1.83 | 3.30 |
| 4.10 | 1.23 | 2.23 |
| 4.20 | 0.68 | 1.17 |
| 4.30 | 0.28 | 0.28 |
| 4.40 | 0.03 | −0.41 |
| 4.50 | −0.12 | −0.91 |
| 4.60 | −0.23 | −1.21 |
| 4.70 | −0.35 | −1.34 |
| 4.80 | −0.51 | −1.34 |
| 4.90 | −0.68 | −1.29 |
| 5.00 | −0.82 | −1.22 |
| 5.10 | −0.88 | −1.14 |
| 5.20 | −0.84 | −1.02 |
| 5.30 | −0.71 | −0.88 |
| 5.40 | −0.54 | −0.72 |
| 5.50 | −0.35 | −0.61 |
| 5.60 | −0.20 | −0.56 |
| 5.70 | −0.11 | −0.60 |
| 5.80 | −0.10 | −0.70 |
| 5.90 | −0.18 | −0.82 |
| 6.00 | −0.30 | −0.90 |
| 6.10 | −0.39 | −0.87 |
| 6.20 | −0.41 | −0.68 |
| 6.30 | −0.29 | −0.31 |
| 6.40 | −0.01 | 0.24 |
| 6.50 | 0.37 | 0.89 |
| 6.60 | 0.75 | 1.52 |
| 6.70 | 1.02 | 1.96 |
| 6.80 | 1.10 | 2.11 |
| 6.90 | 1.00 | 1.94 |
| 7.00 | 0.77 | 1.53 |
| 7.10 | 0.51 | 1.03 |
| 7.20 | 0.27 | 0.57 |
| 7.30 | 0.12 | 0.27 |
| 7.40 | 0.07 | 0.13 |
| 7.50 | 0.10 | 0.11 |
| 7.60 | 0.16 | 0.12 |
| 7.70 | 0.22 | 0.10 |
| 7.80 | 0.23 | 0.00 |
| 7.90 | 0.19 | −0.19 |
| 8.00 | 0.09 | −0.45 |

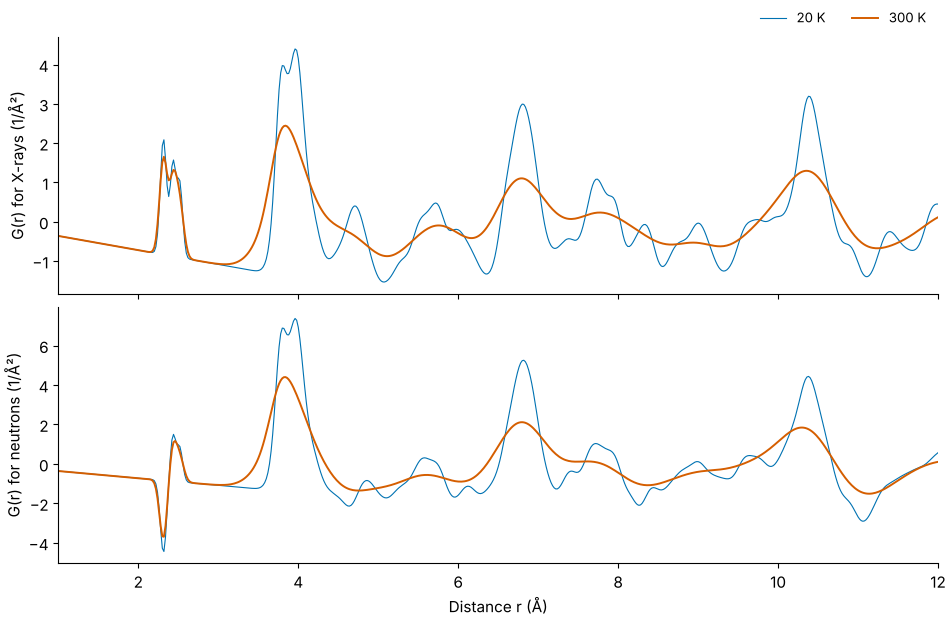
The reduced pair distribution function of S293 at 20 and 300 K, weighted for X-rays and for neutrons. The peaks' widths come from harmonic vibration alone, with no instrument's blur.

#### Kinetic energies and isotopes

An atom's kinetic energy K is half of its share of every mode's energy, and its mean force constant is its mass times its mean square angular frequency. K exceeds the classical 3kT/2 by an amount that, when hot, goes as the force constant over the mass, so among one element's sites the stiffest draws the heavy isotopes most. Modes too soft to count elsewhere are given their classical energy here. For a nominal isotope one unit heavier than the element's mean mass m, whether or not it has one, ln β = (K/kT − 3/2)/(m + 1), to first order in the mass. For the first site below at 300 K that is (46.847/25.852 − 1.5)/(47.87 + 1) = 6.39×10⁻³. Between two phases at equilibrium the difference of their 1000 ln β is the vibrational part of the fractionation, per thousand. In the heaviest elements the nucleus's size matters more.

| Element | Atoms | Nearest neighbour (Å) | K at 20 K (meV) | K at 300 K | K at 600 K | Force constant (N/m) | 1000 ln β at 300 K | At 600 K |
| --- | --- | --- | --- | --- | --- | --- | --- | --- |
| Ti | 1 | 2.312 | 28.445 | 46.847 | 81.761 | 324 | 6.39 | 1.66 |
| Ti | 1 | 2.310 | 28.494 | 46.871 | 81.774 | 325 | 6.41 | 1.67 |
| Ti | 1 | 2.315 | 28.427 | 46.835 | 81.754 | 323 | 6.38 | 1.66 |
| Ti | 1 | 2.313 | 28.482 | 46.865 | 81.770 | 325 | 6.40 | 1.67 |
| Ti | 1 | 2.309 | 28.481 | 46.863 | 81.769 | 324 | 6.40 | 1.67 |
| Ti | 1 | 2.311 | 28.491 | 46.865 | 81.770 | 325 | 6.40 | 1.67 |
| Br | 2 | 2.435 | 9.295 | 40.029 | 78.192 | 81 | 0.60 | 0.15 |
| Br | 2 | 2.516 | 9.053 | 39.881 | 78.115 | 71 | 0.53 | 0.13 |
| Br | 1 | 2.431 | 9.392 | 40.046 | 78.201 | 82 | 0.61 | 0.15 |
| Br | 1 | 2.434 | 9.605 | 40.051 | 78.203 | 82 | 0.61 | 0.15 |
| Br | 2 | 2.317 | 9.021 | 40.074 | 78.222 | 85 | 0.62 | 0.16 |
| Br | 2 | 2.435 | 9.372 | 40.035 | 78.195 | 81 | 0.60 | 0.15 |
| Br | 1 | 2.314 | 9.112 | 40.098 | 78.234 | 87 | 0.63 | 0.16 |
| Br | 1 | 2.316 | 9.121 | 40.082 | 78.226 | 86 | 0.62 | 0.16 |
| Br | 2 | 2.315 | 9.557 | 40.148 | 78.260 | 90 | 0.66 | 0.17 |
| Br | 2 | 2.317 | 9.049 | 40.082 | 78.226 | 86 | 0.62 | 0.16 |
| Br | 1 | 2.312 | 9.183 | 40.112 | 78.242 | 88 | 0.64 | 0.16 |
| Br | 1 | 2.310 | 9.151 | 40.107 | 78.240 | 87 | 0.64 | 0.16 |
| Br | 2 | 2.315 | 9.155 | 40.102 | 78.236 | 87 | 0.63 | 0.16 |
| Br | 1 | 2.309 | 9.387 | 40.140 | 78.256 | 90 | 0.65 | 0.17 |
| Br | 1 | 2.316 | 9.207 | 40.092 | 78.231 | 86 | 0.63 | 0.16 |
| Br | 2 | 2.314 | 9.054 | 40.089 | 78.230 | 86 | 0.63 | 0.16 |
| Br | 1 | 2.316 | 9.131 | 40.091 | 78.230 | 86 | 0.63 | 0.16 |
| Br | 1 | 2.524 | 9.096 | 39.842 | 78.094 | 68 | 0.51 | 0.13 |
| Br | 2 | 2.318 | 8.863 | 40.057 | 78.214 | 84 | 0.61 | 0.16 |
| Br | 1 | 2.313 | 9.045 | 40.091 | 78.231 | 86 | 0.63 | 0.16 |
| Br | 1 | 2.315 | 9.168 | 40.098 | 78.234 | 87 | 0.63 | 0.16 |
| Br | 1 | 2.311 | 9.151 | 40.103 | 78.237 | 87 | 0.63 | 0.16 |
| Br | 1 | 2.313 | 9.071 | 40.091 | 78.231 | 86 | 0.63 | 0.16 |
| Br | 1 | 2.520 | 9.189 | 39.858 | 78.103 | 70 | 0.52 | 0.13 |
| Br | 1 | 2.312 | 9.223 | 40.112 | 78.242 | 88 | 0.64 | 0.16 |
| Br | 1 | 2.431 | 9.372 | 40.040 | 78.198 | 82 | 0.60 | 0.15 |
| Br | 1 | 2.432 | 9.577 | 40.069 | 78.212 | 84 | 0.62 | 0.16 |
| Sn | 1 | 2.431 | 15.265 | 41.639 | 79.017 | 277 | 0.92 | 0.24 |
| Sn | 1 | 2.431 | 15.278 | 41.642 | 79.019 | 277 | 0.93 | 0.24 |
| Pb | 1 | 2.516 | 10.001 | 40.173 | 78.264 | 234 | 0.26 | 0.07 |

### Limits

As a test, six supercells were drawn from the harmonic phonons' own distribution of displacements, with zero-point motion. This is the rms force that the harmonic constants miss in them, as a share of the whole, at the first of 100, 300 and 600 K where it passes 40%. The test's supercell is smaller than the phonons', and has harmonic constants of its own. A large share need not shift an element's mean frequency much.

| T (K) | All atoms of S293 | Ti | Br | Sn | Pb |
| --- | --- | --- | --- | --- | --- |
| 300 | 41% | 33% | 46% | 30% | 36% |

The motion is harmonic, so the peaks are symmetric. These values have no error bar of their own. In S293 41% of the rms force at 300 K isn't harmonic, so its values at that temperature and above are rough. No separate long-range electric term is added to the phonons, so the splitting of longitudinal from transverse optical modes is missing at Γ and rough near it.

## Optical properties of Ti6Sn2PbBr36 in polymorph S293

It is one ordered structure, in space group Cm.

#### Set-up

The cell has 45 atoms, and these vectors in Å, which fix the axes x, y and z and all fractional coordinates: a₁ = (0.0000, -8.0643, 0.0000); a₂ = (-13.6060, 4.0322, -0.0026); a₃ = (-0.3410, 4.0322, -14.5437). The ground state is that of r²SCAN+rVV10 in VASP, at 600 eV on a 3×2×2 mesh, with 368 valence electrons.

```
       N       E                     dE             d eps       ncg     rms          rms(c)
DAV:   1    -0.716245788605E+03   -0.71625E+03   -0.78860E+00  6816   0.280E+01    0.878E+00
DAV:   2    -0.715218849524E+03    0.10269E+01   -0.50308E+00  6816   0.276E+01    0.887E+00
DAV:   3    -0.713684921475E+03    0.15339E+01   -0.11025E+00  6936   0.190E+01    0.134E+00
DAV:   4    -0.713734702938E+03   -0.49781E-01   -0.30740E-01  7192   0.291E+00    0.698E-01
DAV:   5    -0.713735122063E+03   -0.41913E-03   -0.54453E-02  7200   0.171E+00    0.404E-01
DAV:   6    -0.713733952137E+03    0.11699E-02   -0.11398E-02  7048   0.866E-01    0.151E-01
DAV:   7    -0.713734274024E+03   -0.32189E-03   -0.36905E-03  7000   0.426E-01    0.170E-01
DAV:   8    -0.713733593453E+03    0.68057E-03   -0.97814E-04  6936   0.401E-01    0.354E-02
DAV:   9    -0.713733585039E+03    0.84148E-05   -0.53188E-04  6760   0.799E-02    0.238E-02
DAV:  10    -0.713733580673E+03    0.43660E-05   -0.16419E-05  2880   0.411E-02
   1 F= -.71373358E+03 E0= -.71373358E+03  d E =-.133933E-53
```

Its density was then held while many empty bands were found on other meshes. ε₂ is the sum of the squared dipoles of all the vertical transitions at each energy, integrated by tetrahedra, and ε₁ follows from it by the Kramers–Kronig relation. This treats electrons and holes as independent, so it has no excitons, no local fields and no transitions that need a phonon. These are the optical run's main settings.

```
ENCUT = 600
NBANDS = 619
ISMEAR = -5
SIGMA = 0.03
METAGGA = R2SCAN
LUSE_VDW = True
BPARAM = 11.95
CPARAM = 0.0093
ICHARG = 11
LOPTICS = True
OMEGAMAX = 120
NEDOS = 12001
CSHIFT = 1e-06
```

#### Convergence

On the 2×2×2 mesh VASP's real part begins with the static tensor:

```
  frequency dependent      REAL DIELECTRIC FUNCTION (independent particle, no local field effects) density-density
     E(ev)        X           Y           Z          XY          YZ          ZX
    0.000000    4.196459    4.211776    4.255480   -0.000000    0.000000    0.029845
```

On the 3×2×2 mesh VASP's real part begins with the static tensor:

```
  frequency dependent      REAL DIELECTRIC FUNCTION (independent particle, no local field effects) density-density
     E(ev)        X           Y           Z          XY          YZ          ZX
    0.000000    4.283031    4.266270    4.348858   -0.000000    0.000000    0.025729
```

| Mesh | Distinct points | Bands | Complete to (eV) | Least direct gap (eV) | ε₁(0) along x | Along y | Along z | Mean |
| --- | --- | --- | --- | --- | --- | --- | --- | --- |
| 2×2×2 | 6 | 624 | 25.33 | 1.734 | 4.197 | 4.212 | 4.255 | 4.221 |
| 3×2×2 | 8 | 624 | 25.36 | 1.734 | 4.283 | 4.266 | 4.349 | 4.299 |

A run is complete up to its top band's lowest level, measured from the valence top. VASP rounds the number of bands up to suit its processors, so two meshes can have unlike numbers. The finer mesh is the one used from here on. As a check, the static limit was also summed directly from the dipoles at the mesh's points, as ε = 1 + (8π e²/V) Σ w r²/ΔE, where r² is the squared dipole as a mean over x, y and z, with e² = 14.400 eV Å, V = 1595.77 Å³ and w each point's weight with its spins. That gives 4.202, against 4.299 from VASP. Up to 23 eV, where both runs are complete, this sum is 4.184 on the coarser mesh and 4.168 on the finer. The table shows how this sum and the oscillator strengths build up with the transitions' energy.

| Up to (eV) | ε₁(0) so far | Electrons' worth of strength |
| --- | --- | --- |
| 2 | 1.025 | 0.10 |
| 3 | 1.134 | 0.88 |
| 4 | 1.818 | 10.72 |
| 5 | 2.248 | 20.43 |
| 6 | 2.522 | 30.21 |
| 7 | 2.824 | 44.55 |
| 8 | 2.927 | 51.25 |
| 9 | 3.086 | 64.76 |
| 10 | 3.295 | 86.51 |
| 12 | 3.668 | 138.35 |
| 14 | 3.917 | 186.49 |
| 16 | 4.024 | 213.88 |
| 18 | 4.094 | 236.96 |
| 20 | 4.136 | 254.61 |
| 22 | 4.160 | 266.46 |
| 24 | 4.174 | 275.33 |
| 26 | 4.182 | 280.53 |
| 28 | 4.184 | 282.79 |
| 30 | 4.185 | 283.31 |
| all | 4.202 | 311.62 |

A complete set of bands would give about the cell's 368 electrons, so 56 are missing, all in transitions above 25.36 eV. One electron's strength at the energy ΔE adds (4π e² ħ²/mV)/ΔE² = 0.86 eV²/ΔE² to the static permittivity. So the permittivity here is too low, by at most 56 × 0.86/25.36² = 0.08, and by less as far as those transitions lie higher.

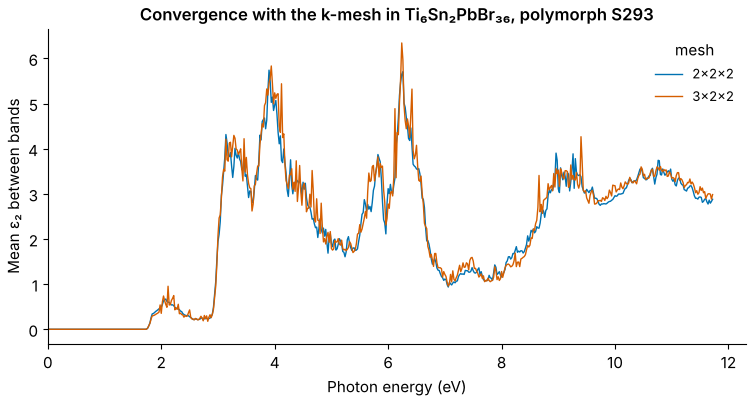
The mean ε₂ of transitions between bands on each k-mesh, as calculated, with no shift and no further smoothing.

#### The gap

The band edges were sought on the finer mesh and in a further run at the held density, at Γ and at the band edges' own points. These are VASP's levels in eV round the gap, where the edges and the least direct gap lie.

```
 k-point     1 :       0.0000    0.0000    0.5000
  band No.  band energies     occupation
    183      -1.3867      2.00000
    184      -1.3446      2.00000
    185       0.3896      0.00000
    186       1.4894      0.00000
 k-point     2 :       0.0000    0.0000    0.0000
  band No.  band energies     occupation
    183      -1.4119      2.00000
    184      -1.3936      2.00000
    185       0.3835      0.00000
    186       1.4867      0.00000
```

So r²SCAN+rVV10 has the valence top at (0, 0, 0.5) and the conduction bottom at Γ, and its gap is 0.3835 − (-1.3446) = 1.728 eV. The least direct gap is 1.734 eV, at (0, 0, 0.5).

A semilocal functional tends to make gaps too narrow, so the levels were calculated again in the hybrid HSE06. A gap needs fewer k-points than a spectrum does. It was run at 500 eV on a 2×2×1 mesh, with the band edges' own points added at no weight where the mesh lacks them. r²SCAN was run first with the same settings and no rVV10, to give the starting orbitals and a gap to compare with.

```
 k-point     5 :       0.0000    0.0000    0.5000
  band No.  band energies     occupation
    183      -1.3831      2.00000
    184      -1.3421      2.00000
    185       0.3998      0.00000
    186       1.4980      0.00000
 k-point     1 :       0.0000    0.0000    0.0000
  band No.  band energies     occupation
    183      -1.4080      2.00000
    184      -1.3896      2.00000
    185       0.3941      0.00000
    186       1.4955      0.00000
```

Its gap is 0.3941 − (-1.3421) = 1.736 eV, and its least direct gap among these few points 1.742 eV. The hybrid then took these settings and cycles.

```
ENCUT = 500
NBANDS = 224
GGA = PE
LHFCALC = True
HFSCREEN = 0.20787
PRECFOCK = Fast
```

```
       N       E                     dE             d eps       ncg     rms          rms(c)
DAV:   1    -0.215059637227E+03   -0.21506E+03   -0.83527E+00  3728   0.238E+01    0.333E+00
DAV:   2    -0.214823199451E+03    0.23644E+00   -0.91983E-01  4320   0.640E+00    0.157E+00
DAV:   3    -0.214844649940E+03   -0.21450E-01   -0.24453E-01  4128   0.325E+00    0.119E+00
DAV:   4    -0.214828643849E+03    0.16006E-01   -0.45685E-02  4144   0.141E+00    0.786E-01
DAV:   5    -0.214821731875E+03    0.69120E-02   -0.18862E-02  3568   0.923E-01    0.499E-01
DAV:   6    -0.214822591037E+03   -0.85916E-03   -0.13341E-02  3232   0.440E-01    0.376E-01
DAV:   7    -0.214821611167E+03    0.97987E-03   -0.96909E-04  1920   0.439E-01    0.266E-01
DAV:   8    -0.214821642671E+03   -0.31505E-04   -0.82657E-04  1360   0.252E-01
   1 F= -.21482164E+03 E0= -.21482164E+03  d E =-.301560E-58
```

These are its levels at every point that was run.

```
 k-point     1 :       0.0000    0.0000    0.0000
  band No.  band energies     occupation
    183      -1.8361      2.00000
    184      -1.8355      2.00000
    185       0.7125      0.00000
    186       1.9322      0.00000
 k-point     2 :       0.5000    0.0000    0.0000
  band No.  band energies     occupation
    183      -1.8973      2.00000
    184      -1.8684      2.00000
    185       0.9740      0.00000
    186       1.9951      0.00000
 k-point     3 :       0.0000    0.5000    0.0000
  band No.  band energies     occupation
    183      -1.8703      2.00000
    184      -1.8239      2.00000
    185       0.7143      0.00000
    186       1.9390      0.00000
 k-point     4 :       0.5000    0.5000    0.0000
  band No.  band energies     occupation
    183      -1.8946      2.00000
    184      -1.8702      2.00000
    185       0.9736      0.00000
    186       1.9962      0.00000
 k-point     5 :       0.0000    0.0000    0.5000
  band No.  band energies     occupation
    183      -1.8157      2.00000
    184      -1.7715      2.00000
    185       0.7181      0.00000
    186       1.9361      0.00000
```

The valence top lies at (0, 0, 0.5) and the conduction bottom at Γ, so the gap is 0.7125 − (-1.7715) = 2.484 eV. Among these points the least direct gap is 2.490 eV, at (0, 0, 0.5). At the same settings the hybrid thus changes the gap by +0.748 eV. Those settings, with no rVV10, a lower cutoff and fewer points, take the gap from r²SCAN+rVV10's 1.728 to 1.736 eV, which no error bar here covers. Against the gap of the spectrum's own bands, HSE06's lies 2.4840 − 1.7281 = 0.7559 eV higher. Moving all their empty levels up by that puts their least direct gap at 1.734 + 0.756 = 2.49 eV.

For an error bar both were run again on a 2×1×1 mesh. First r²SCAN, then HSE06:

```
 k-point     3 :       0.0000    0.0000    0.5000
  band No.  band energies     occupation
    183      -1.3832      2.00000
    184      -1.3420      2.00000
    185       0.3998      0.00000
    186       1.4986      0.00000
 k-point     1 :       0.0000    0.0000    0.0000
  band No.  band energies     occupation
    183      -1.4081      2.00000
    184      -1.3895      2.00000
    185       0.3940      0.00000
    186       1.4961      0.00000
```

```
 k-point     3 :       0.0000    0.0000    0.5000
  band No.  band energies     occupation
    183      -1.8158      2.00000
    184      -1.7715      2.00000
    185       0.7183      0.00000
    186       1.9365      0.00000
 k-point     1 :       0.0000    0.0000    0.0000
  band No.  band energies     occupation
    183      -1.8361      2.00000
    184      -1.8357      2.00000
    185       0.7127      0.00000
    186       1.9327      0.00000
```

Here the gaps are 0.3940 − (-1.3420) = 1.736 eV and 0.7127 − (-1.7715) = 2.484 eV, so the hybrid's change is +0.748 eV. HSE06's gaps on the two meshes differ by |2.4840 − 2.4842| = 0.0002 eV.

Heavy atoms' orbitals make up part of the band edges, so r²SCAN was also run with spinors and spin–orbit coupling, self-consistently on a 2×1×1 mesh with the band edges' own points added. These are the edges without the coupling, and then with it, where each level holds one electron.

```
 k-point     3 :       0.0000    0.0000    0.5000
  band No.  band energies     occupation
    183      -1.3832      2.00000
    184      -1.3420      2.00000
    185       0.3997      0.00000
    186       1.4986      0.00000
 k-point     1 :       0.0000    0.0000    0.0000
  band No.  band energies     occupation
    183      -1.4081      2.00000
    184      -1.3895      2.00000
    185       0.3939      0.00000
    186       1.4961      0.00000
```

```
 k-point     3 :       0.0000    0.0000    0.5000
  band No.  band energies     occupation
    365      -1.3011      1.00000
    366      -1.3011      1.00000
    367      -1.2738      1.00000
    368      -1.2738      1.00000
    369       0.4383      0.00000
    370       0.4383      0.00000
    371       1.5054      0.00000
    372       1.5054      0.00000
 k-point     1 :       0.0000    0.0000    0.0000
  band No.  band energies     occupation
    365      -1.3164      1.00000
    366      -1.3164      1.00000
    367      -1.2837      1.00000
    368      -1.2837      1.00000
    369       0.4325      0.00000
    370       0.4325      0.00000
    371       1.5035      0.00000
    372       1.5035      0.00000
```

The gap goes from 0.3939 − (-1.3420) = 1.736 eV to 0.4325 − (-1.2738) = 1.706 eV, a change of -0.030 eV. Added to HSE06's gap, that gives 2.45 eV. The spectrum below leaves the coupling out.

#### Which transitions are allowed

A transition's oscillator strength along an axis is f = ΔE |r|² / (ħ²/2m), with r the dipole between its two states, read from VASP's file WAVEDER. It is added up over degenerate levels, for one spin. ħ²/2m is 3.810 eV Å². Here and below, physical constants are CODATA's. V1 is the highest filled band and C1 the lowest empty one. Here a transition counts as allowed if f reaches 0.05 along some axis, as forbidden if it stays under 0.001, and as weak in between. These are the lowest at the points of the further run, among those from at most the 11 highest filled bands to at most the 7 lowest empty ones, with r²SCAN+rVV10's own energies.

At (0, 0, 0.5):

| ΔE (eV) | From | To | r² along x, y, z (Å²) | f along x | f along y | f along z | Kind |
| --- | --- | --- | --- | --- | --- | --- | --- |
| 1.734 | V1 (Br p 99%) | C1 (Br p 63% and Pb s 31%) | 0.0000, 0.0001, 0.0000 | 0.0000 | 0.0001 | 0.0000 | forbidden |
| 1.776 | V2 (Br p 99%) | C1 (Br p 63% and Pb s 31%) | 0.0000, 0.0795, 0.0000 | 0.0000 | 0.0371 | 0.0000 | weak |
| 1.815 | V3 (Br p 98%) | C1 (Br p 63% and Pb s 31%) | 0.0000, 0.2411, 0.0000 | 0.0000 | 0.1148 | 0.0000 | allowed |
| 1.825 | V4 (Br p 98%) | C1 (Br p 63% and Pb s 31%) | 0.0119, 0.0000, 0.1477 | 0.0057 | 0.0000 | 0.0707 | allowed |
| 1.879 | V5 (Br p 98%) | C1 (Br p 63% and Pb s 31%) | 0.0000, 0.0708, 0.0000 | 0.0000 | 0.0349 | 0.0000 | weak |
| 1.896 | V6 (Br p 98%) | C1 (Br p 63% and Pb s 31%) | 0.0078, 0.0000, 0.0281 | 0.0039 | 0.0000 | 0.0140 | weak |
| 1.912 | V7 (Br p 99%) | C1 (Br p 63% and Pb s 31%) | 0.0000, 0.0147, 0.0000 | 0.0000 | 0.0074 | 0.0000 | weak |
| 1.957 | V8 (Br p 99%) | C1 (Br p 63% and Pb s 31%) | 0.0000, 0.0047, 0.0000 | 0.0000 | 0.0024 | 0.0000 | weak |
| 1.968 | V9 (Br p 98%) | C1 (Br p 63% and Pb s 31%) | 0.0000, 0.0044, 0.0000 | 0.0000 | 0.0023 | 0.0000 | weak |
| 1.974 | V10 (Br p 98%) | C1 (Br p 63% and Pb s 31%) | 0.0477, 0.0000, 0.0066 | 0.0247 | 0.0000 | 0.0034 | weak |
| 1.982 | V11 (Br p 97%) | C1 (Br p 63% and Pb s 31%) | 0.0248, 0.0000, 0.0233 | 0.0129 | 0.0000 | 0.0121 | weak |
| 2.834 | V1 (Br p 99%) | C2 (Ti d 84% and Br p 12%) | 0.0000, 0.1104, 0.0000 | 0.0000 | 0.0821 | 0.0000 | allowed |

At Γ:

| ΔE (eV) | From | To | r² along x, y, z (Å²) | f along x | f along y | f along z | Kind |
| --- | --- | --- | --- | --- | --- | --- | --- |
| 1.777 | V1 (Br p 99%) | C1 (Br p 63% and Pb s 31%) | 0.0000, 0.0623, 0.0000 | 0.0000 | 0.0290 | 0.0000 | weak |
| 1.795 | V2 (Br p 98%) | C1 (Br p 63% and Pb s 31%) | 0.0092, 0.0000, 0.2231 | 0.0043 | 0.0000 | 0.1051 | allowed |
| 1.800 | V3 (Br p 98%) | C1 (Br p 63% and Pb s 31%) | 0.0000, 0.1456, 0.0000 | 0.0000 | 0.0688 | 0.0000 | allowed |
| 1.815 | V4 (Br p 99%) | C1 (Br p 63% and Pb s 31%) | 0.0000, 0.1330, 0.0000 | 0.0000 | 0.0633 | 0.0000 | allowed |
| 1.856 | V5 (Br p 98%) | C1 (Br p 63% and Pb s 31%) | 0.0000, 0.0413, 0.0000 | 0.0000 | 0.0201 | 0.0000 | weak |
| 1.870 | V6 (Br p 98%) | C1 (Br p 63% and Pb s 31%) | 0.0000, 0.0088, 0.0000 | 0.0000 | 0.0043 | 0.0000 | weak |
| 1.882 | V7 (Br p 98%) | C1 (Br p 63% and Pb s 31%) | 0.0460, 0.0000, 0.0066 | 0.0227 | 0.0000 | 0.0032 | weak |
| 1.905 | V8 (Br p 99%) | C1 (Br p 63% and Pb s 31%) | 0.0000, 0.0635, 0.0000 | 0.0000 | 0.0317 | 0.0000 | weak |
| 1.951 | V9 (Br p 97%) | C1 (Br p 63% and Pb s 31%) | 0.0138, 0.0000, 0.0813 | 0.0071 | 0.0000 | 0.0416 | weak |
| 1.964 | V10 (Br p 99%) | C1 (Br p 63% and Pb s 31%) | 0.0000, 0.0201, 0.0000 | 0.0000 | 0.0104 | 0.0000 | weak |
| 1.995 | V11 (Br p 99%) | C1 (Br p 63% and Pb s 31%) | 0.0000, 0.0034, 0.0000 | 0.0000 | 0.0018 | 0.0000 | weak |
| 2.880 | V1 (Br p 99%) | C2 (Ti d 83% and Br p 13%) | 0.0000, 0.0060, 0.0000 | 0.0000 | 0.0046 | 0.0000 | weak |

The lowest transition, at (0, 0, 0.5), goes from Br p 99% to Br p 63% and Pb s 31%. It is forbidden. The lowest allowed one at the points listed lies 0.061 eV higher, at Γ.

#### The spectrum

These are rows of VASP's imaginary part, every 0.1 eV and then every 0.5, on the 3×2×2 mesh, from just under the gap, before any shift.

```
  frequency dependent IMAGINARY DIELECTRIC FUNCTION (independent particle, no local field effects) density-density
     E(ev)      X         Y         Z        XY        YZ        ZX
    1.500000    0.000000    0.000000    0.000000    0.000000    0.000000    0.000000
    1.600000    0.000000    0.000000    0.000000    0.000000    0.000000    0.000000
    1.700000    0.000000    0.000000    0.000000    0.000000    0.000000    0.000000
    1.800000    0.029353    0.209422    0.135761    0.000000    0.000000    0.038697
    1.900000    0.168424    0.457488    0.363427   -0.000000    0.000000    0.049819
    2.000000    0.379509    0.396756    0.282215   -0.000000    0.000000    0.027850
    2.100000    0.884857    0.512271    0.286460   -0.000000    0.000000   -0.002341
    2.200000    0.767508    0.607829    0.281290   -0.000000    0.000000    0.101905
    2.300000    0.774408    0.573500    0.742797   -0.000000    0.000000   -0.311068
    2.400000    0.282232    0.188140    0.432061   -0.000000    0.000000   -0.021388
    2.500000    0.111621    0.169921    0.312258   -0.000000    0.000000    0.023346
    2.600000    0.155580    0.203814    0.369848   -0.000000    0.000000    0.048913
    2.700000    0.151967    0.103769    0.553015    0.000000    0.000000    0.071049
    2.800000    0.372357    0.163196    0.690242   -0.000000    0.000000    0.138143
    2.900000    0.271986    0.275802    0.487411   -0.000000    0.000000    0.006262
    3.000000    2.553944    2.011261    2.032289   -0.000000    0.000000    0.374301
    3.100000    3.321328    3.314834    3.926284   -0.000000    0.000000    0.036601
    3.200000    4.821421    4.352790    4.059068   -0.000000    0.000000    0.283964
    3.300000    3.964359    4.191842    3.633918   -0.000000    0.000000    0.158765
    3.400000    4.219485    3.734922    3.415714   -0.000000    0.000000   -0.351395
    3.500000    3.580069    4.833465    3.824547   -0.000000    0.000000   -0.095401
    3.600000    2.726490    2.578915    2.260198   -0.000000    0.000000   -0.044194
    3.700000    4.428563    4.021172    3.954978   -0.000000    0.000000    0.043364
    3.800000    4.402115    4.212200    4.485151   -0.000000    0.000000   -0.363786
    3.900000    5.208068    4.979483    6.254067   -0.000000    0.000000   -0.051466
    4.000000    4.866672    6.744870    5.757962   -0.000000    0.000000    0.253879
    4.100000    3.961814    4.586014    4.520544   -0.000000    0.000000    0.192980
    4.200000    2.901921    4.195925    2.424612   -0.000000    0.000000    0.119577
    4.300000    3.577745    4.663263    3.090586   -0.000000    0.000000   -0.173026
    4.400000    2.318479    2.310477    3.543760   -0.000000    0.000000   -0.081730
    4.500000    2.853389    2.560624    3.331536   -0.000000    0.000000   -0.146441
    4.600000    2.100668    2.125059    3.140824   -0.000000    0.000000   -0.015654
    4.700000    2.778864    1.796885    3.288294   -0.000000    0.000000   -0.237636
    4.800000    2.273213    1.511428    2.540382   -0.000000    0.000000    0.126837
    4.900000    2.228645    1.643333    1.869919   -0.000000    0.000000   -0.021496
    5.000000    1.730413    1.805423    1.777003   -0.000000    0.000000    0.208437
    5.100000    1.929093    1.625206    2.031939   -0.000000    0.000000    0.184012
    5.200000    1.646560    1.864250    2.014535   -0.000000    0.000000    0.154037
    5.300000    1.672852    2.270302    1.830027   -0.000000    0.000000    0.328331
    5.400000    1.964780    1.845269    1.838722   -0.000000    0.000000   -0.087458
    5.500000    1.687560    3.687140    1.844197   -0.000000    0.000000   -0.105873
    5.600000    2.202784    3.154089    2.166689   -0.000000    0.000000   -0.214102
    5.700000    3.384213    3.290826    3.071462   -0.000000    0.000000   -0.334526
    5.800000    4.211237    2.574210    4.317909   -0.000000    0.000000    0.041107
    5.900000    3.784813    3.117398    3.423889   -0.000000    0.000000   -0.508402
    6.000000    2.245607    2.702854    3.185766   -0.000000    0.000000    0.099414
    6.100000    2.705739    4.613704    2.773402   -0.000000    0.000000   -0.210962
    6.200000    4.946322    6.049711    4.553992   -0.000000    0.000000    0.336478
    6.300000    4.256049    5.145758    4.272668   -0.000000    0.000000    0.299200
    6.400000    5.451854    4.252087    5.509430   -0.000000    0.000000    0.284448
    6.500000    4.227043    3.677288    4.034100   -0.000000    0.000000    0.250386
    6.600000    3.248884    3.022968    3.051189   -0.000000    0.000000    0.371328
    6.700000    1.644448    2.018076    1.494030   -0.000000    0.000000    0.201759
    6.800000    1.484139    1.172545    1.268767   -0.000000    0.000000   -0.076693
    6.900000    1.336409    1.313979    1.238343   -0.000000    0.000000    0.050336
    7.000000    1.092190    0.978181    1.323371   -0.000000    0.000000   -0.013455
    7.100000    1.407021    1.509668    1.207262   -0.000000    0.000000   -0.063251
    7.200000    1.348211    1.270750    1.090595   -0.000000    0.000000    0.090405
    7.300000    1.715030    1.129923    1.363007   -0.000000    0.000000   -0.105591
    7.400000    1.303841    1.505359    1.458225   -0.000000    0.000000   -0.115246
    7.500000    1.550509    1.374987    1.610939   -0.000000    0.000000   -0.115045
    7.600000    1.102034    1.368233    1.135727   -0.000000    0.000000   -0.127094
    7.700000    1.026052    1.144421    1.115380   -0.000000    0.000000   -0.091917
    7.800000    1.041015    1.124140    0.987926   -0.000000    0.000000    0.050624
    7.900000    1.193853    1.090020    1.440902   -0.000000    0.000000    0.171502
    8.000000    1.240185    1.383208    1.678251   -0.000000    0.000000   -0.066188
    8.100000    1.464236    1.601002    1.242725   -0.000000    0.000000   -0.033129
    8.200000    1.322915    1.657445    1.384914   -0.000000    0.000000    0.040533
    8.300000    1.376412    1.818086    1.517132   -0.000000    0.000000    0.093465
    8.400000    1.555092    1.854813    1.468660   -0.000000    0.000000    0.105080
    8.500000    1.663545    2.074008    1.683865   -0.000000    0.000000   -0.190036
    8.600000    2.502995    2.347718    2.243638   -0.000000    0.000000   -0.215035
    8.700000    3.102937    2.159654    3.779208   -0.000000    0.000000   -0.255966
    8.800000    3.029543    2.741793    2.493014   -0.000000    0.000000   -0.057569
    8.900000    2.891960    3.053266    2.761629   -0.000000    0.000000   -0.100607
    9.000000    3.214743    4.127943    3.481120   -0.000000    0.000000   -0.091393
    9.100000    3.846962    2.735873    3.264929   -0.000000    0.000000    0.161355
    9.200000    2.855677    2.886197    2.930948   -0.000000    0.000000    0.082668
    9.300000    3.007360    2.653208    3.186238   -0.000000    0.000000    0.111594
    9.400000    4.452369    3.944576    3.610212   -0.000000    0.000000   -0.844813
    9.500000    2.831722    3.171125    3.027500   -0.000000    0.000000    0.168904
    9.600000    3.269259    3.112868    2.731298   -0.000000    0.000000    0.545062
    9.700000    2.678764    2.913741    2.815484   -0.000000    0.000000    0.040762
    9.800000    2.808334    3.075123    2.815463   -0.000000    0.000000   -0.032556
    9.900000    3.231982    3.105842    3.019889   -0.000000    0.000000    0.045913
   10.000000    3.164855    3.225205    3.248152   -0.000000    0.000000    0.091953
   10.100000    3.006231    3.308639    3.394099   -0.000000    0.000000    0.173323
   10.200000    2.950642    3.413568    3.025766   -0.000000    0.000000    0.149655
   10.300000    3.121964    3.502615    3.126034   -0.000000    0.000000    0.181588
   10.400000    3.141013    3.413820    3.361880   -0.000000    0.000000   -0.026857
   10.500000    3.186859    3.507711    3.454900   -0.000000    0.000000   -0.050898
   10.600000    3.269593    3.490892    3.330343   -0.000000    0.000000    0.042228
   10.700000    3.434761    3.464931    3.083405   -0.000000    0.000000   -0.049648
   10.800000    4.081213    3.783080    3.190680   -0.000000    0.000000   -0.299637
   10.900000    3.716854    3.455018    3.411061   -0.000000    0.000000   -0.146402
   11.000000    3.474592    3.220153    3.151497   -0.000000    0.000000   -0.143726
   11.100000    3.472870    3.440333    3.229738   -0.000000    0.000000   -0.305209
   11.200000    3.316884    3.214175    2.892627   -0.000000    0.000000   -0.185757
   11.300000    3.314875    3.295497    3.209326   -0.000000    0.000000   -0.181046
   11.400000    3.040552    3.127862    3.240597   -0.000000    0.000000   -0.109304
   11.500000    3.232260    3.070442    3.192933   -0.000000    0.000000   -0.040778
   11.600000    2.872717    2.791256    3.042178   -0.000000    0.000000    0.000457
   11.700000    2.782639    2.793054    2.724917   -0.000000    0.000000   -0.143523
   12.000000    2.906649    2.978392    3.001258   -0.000000    0.000000   -0.047411
   12.500000    2.609918    2.498708    2.562734   -0.000000    0.000000   -0.034287
   13.000000    2.452159    2.770709    2.391237   -0.000000    0.000000    0.101514
   13.500000    2.047452    2.186483    2.176328   -0.000000    0.000000    0.068995
   14.000000    1.813979    1.617266    1.785052   -0.000000    0.000000   -0.000435
   14.500000    1.450556    1.438537    1.464731   -0.000000    0.000000   -0.020384
   15.000000    1.203040    1.109062    1.183778   -0.000000    0.000000   -0.039927
   15.500000    1.039626    0.924599    0.981956   -0.000000    0.000000    0.002187
   16.000000    0.929012    0.899925    0.970369   -0.000000    0.000000   -0.073469
   16.500000    1.451000    1.378415    1.288373   -0.000000    0.000000   -0.043636
   17.000000    0.829119    0.823829    0.855091   -0.000000    0.000000   -0.001748
   17.500000    1.081595    1.003287    0.992778   -0.000000    0.000000    0.052850
   18.000000    0.772267    0.748390    0.728317   -0.000000    0.000000   -0.025537
   18.500000    0.686158    0.749323    0.677570   -0.000000    0.000000    0.011688
   19.000000    0.599080    0.653105    0.624369   -0.000000    0.000000   -0.016259
   19.500000    0.573096    0.602231    0.570923   -0.000000    0.000000   -0.009490
   20.000000    0.524269    0.608836    0.524644   -0.000000    0.000000   -0.013529
   20.500000    0.409124    0.451737    0.430754   -0.000000    0.000000    0.010396
   21.000000    0.370751    0.354533    0.389887   -0.000000    0.000000    0.005990
   21.500000    0.325048    0.304155    0.320360   -0.000000    0.000000    0.003809
   22.000000    0.345531    0.271449    0.308689   -0.000000    0.000000   -0.004880
   22.500000    0.275139    0.273597    0.290227   -0.000000    0.000000    0.006493
   23.000000    0.245597    0.271515    0.242040   -0.000000    0.000000   -0.005929
   23.500000    0.236270    0.240003    0.229732   -0.000000    0.000000   -0.001141
   24.000000    0.202294    0.205664    0.197784   -0.000000    0.000000   -0.003940
```

Every transition under 30 eV was moved up by the 0.756 eV that brings the gap to HSE06's, with its dipole kept, and ε₁ was found again. That takes the mean static permittivity from 4.30 to 3.92, with principal values from 3.89 to 3.96.

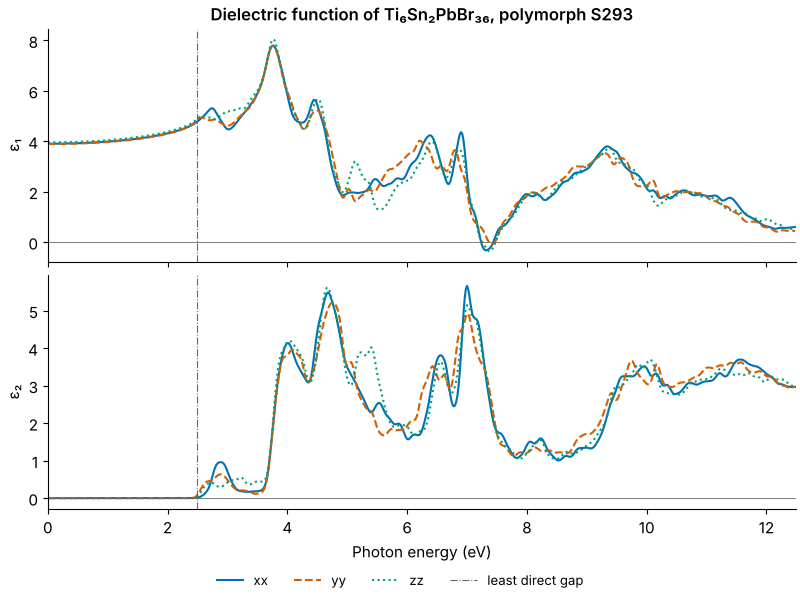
The real (top) and imaginary (bottom) diagonal parts of the dielectric tensor from independent transitions in r²SCAN+rVV10, moved up by 0.76 eV to HSE06's gap, smoothed by 0.05 eV.

The table gives the tensor that results, in the axes above, each value as a mean over 0.02 eV. The complex index is n + ik = √ε, the absorption coefficient is α = 4πk/λ, and the reflectance face on is |(√ε − 1)/(√ε + 1)|². In the table n, k and α are those of the mean of the tensor's diagonal, and R is the mean over its three principal polarisations.

| Energy (eV) | ε₁ xx | ε₁ yy | ε₁ zz | ε₁ xz | ε₂ xx | ε₂ yy | ε₂ zz | ε₂ xz | n | k | α (1/µm) | R (%) |
| --- | --- | --- | --- | --- | --- | --- | --- | --- | --- | --- | --- | --- |
| 0.0 | 3.90 | 3.89 | 3.96 | 0.02 | 0.00 | 0.00 | 0.00 | 0.00 | 1.979 | 0.000 | 0.00 | 10.8 |
| 0.5 | 3.92 | 3.91 | 3.98 | 0.02 | 0.00 | 0.00 | 0.00 | 0.00 | 1.984 | 0.000 | 0.00 | 10.9 |
| 1.0 | 3.99 | 3.97 | 4.04 | 0.02 | 0.00 | 0.00 | 0.00 | 0.00 | 2.000 | 0.000 | 0.00 | 11.1 |
| 1.5 | 4.11 | 4.09 | 4.17 | 0.02 | 0.00 | 0.00 | 0.00 | 0.00 | 2.030 | 0.000 | 0.00 | 11.6 |
| 1.6 | 4.14 | 4.12 | 4.20 | 0.03 | 0.00 | 0.00 | 0.00 | 0.00 | 2.038 | 0.000 | 0.00 | 11.7 |
| 1.7 | 4.17 | 4.16 | 4.24 | 0.03 | 0.00 | 0.00 | 0.00 | 0.00 | 2.047 | 0.000 | 0.00 | 11.8 |
| 1.8 | 4.22 | 4.20 | 4.28 | 0.03 | 0.00 | 0.00 | 0.00 | 0.00 | 2.057 | 0.000 | 0.00 | 12.0 |
| 1.9 | 4.26 | 4.24 | 4.33 | 0.03 | 0.00 | 0.00 | 0.00 | 0.00 | 2.068 | 0.000 | 0.00 | 12.1 |
| 2.0 | 4.31 | 4.30 | 4.38 | 0.03 | 0.00 | 0.00 | 0.00 | 0.00 | 2.081 | 0.000 | 0.00 | 12.3 |
| 2.1 | 4.37 | 4.36 | 4.44 | 0.03 | 0.00 | 0.00 | 0.00 | 0.00 | 2.095 | 0.000 | 0.00 | 12.5 |
| 2.2 | 4.44 | 4.43 | 4.51 | 0.04 | 0.00 | 0.00 | 0.00 | 0.00 | 2.112 | 0.000 | 0.00 | 12.8 |
| 2.3 | 4.53 | 4.52 | 4.59 | 0.04 | 0.00 | 0.00 | 0.00 | 0.00 | 2.132 | 0.000 | 0.00 | 13.1 |
| 2.4 | 4.63 | 4.64 | 4.70 | 0.05 | 0.00 | 0.00 | 0.00 | 0.00 | 2.158 | 0.000 | 0.00 | 13.4 |
| 2.5 | 4.77 | 4.88 | 4.89 | 0.07 | 0.00 | 0.02 | 0.00 | 0.00 | 2.202 | 0.002 | 0.04 | 14.1 |
| 2.6 | 4.99 | 4.94 | 5.04 | 0.06 | 0.08 | 0.46 | 0.35 | 0.07 | 2.234 | 0.067 | 1.75 | 14.6 |
| 2.7 | 5.24 | 4.80 | 5.01 | 0.04 | 0.26 | 0.46 | 0.37 | 0.05 | 2.241 | 0.081 | 2.22 | 14.7 |
| 2.8 | 5.03 | 4.95 | 4.89 | -0.09 | 1.21 | 0.62 | 0.32 | -0.01 | 2.232 | 0.160 | 4.55 | 14.8 |
| 2.9 | 4.62 | 4.61 | 4.98 | 0.24 | 0.80 | 0.60 | 0.22 | 0.11 | 2.180 | 0.124 | 3.63 | 13.9 |
| 3.0 | 4.27 | 4.53 | 5.21 | -0.10 | 0.47 | 0.40 | 0.44 | 0.15 | 2.163 | 0.101 | 3.08 | 13.6 |
| 3.1 | 4.58 | 4.72 | 5.21 | 0.00 | 0.31 | 0.27 | 0.47 | -0.04 | 2.200 | 0.080 | 2.51 | 14.1 |
| 3.2 | 4.90 | 4.98 | 5.35 | 0.00 | 0.14 | 0.18 | 0.54 | 0.01 | 2.255 | 0.063 | 2.06 | 14.9 |
| 3.3 | 5.18 | 5.18 | 5.25 | 0.10 | 0.16 | 0.19 | 0.33 | 0.03 | 2.282 | 0.050 | 1.67 | 15.3 |
| 3.4 | 5.51 | 5.41 | 5.69 | 0.06 | 0.17 | 0.14 | 0.32 | 0.07 | 2.353 | 0.045 | 1.53 | 16.3 |
| 3.5 | 5.87 | 5.85 | 6.03 | 0.03 | 0.14 | 0.12 | 0.38 | 0.03 | 2.433 | 0.044 | 1.54 | 17.4 |
| 3.6 | 6.46 | 6.51 | 6.55 | 0.05 | 0.22 | 0.13 | 0.49 | -0.08 | 2.551 | 0.055 | 1.99 | 19.1 |
| 3.7 | 7.73 | 7.66 | 7.75 | 0.23 | 0.81 | 0.72 | 0.72 | 0.05 | 2.781 | 0.135 | 5.05 | 22.3 |
| 3.8 | 7.91 | 7.57 | 8.06 | 0.05 | 2.45 | 2.50 | 2.88 | 0.57 | 2.839 | 0.460 | 17.72 | 24.1 |
| 3.9 | 6.94 | 6.63 | 6.74 | -0.10 | 4.10 | 4.04 | 4.21 | 0.00 | 2.710 | 0.760 | 30.02 | 24.4 |
| 4.0 | 5.83 | 5.98 | 5.93 | -0.26 | 4.06 | 3.26 | 4.28 | 0.46 | 2.547 | 0.759 | 30.78 | 22.7 |
| 4.1 | 4.79 | 5.31 | 5.21 | -0.50 | 3.78 | 3.90 | 4.16 | 0.05 | 2.404 | 0.821 | 34.13 | 21.6 |
| 4.2 | 4.87 | 5.23 | 4.89 | -0.29 | 3.07 | 3.64 | 3.72 | -0.46 | 2.354 | 0.739 | 31.44 | 20.1 |
| 4.3 | 4.86 | 4.29 | 4.15 | -0.12 | 3.07 | 2.86 | 3.69 | -0.07 | 2.226 | 0.721 | 31.40 | 18.6 |
| 4.4 | 5.60 | 5.13 | 5.34 | 0.16 | 2.95 | 3.22 | 3.38 | 0.04 | 2.408 | 0.661 | 29.48 | 20.1 |
| 4.5 | 5.51 | 5.35 | 6.06 | -0.08 | 5.03 | 3.72 | 3.69 | 0.14 | 2.514 | 0.825 | 37.64 | 22.9 |
| 4.6 | 4.78 | 4.87 | 5.18 | -0.04 | 4.91 | 4.85 | 5.49 | -0.21 | 2.452 | 1.036 | 48.31 | 24.5 |
| 4.7 | 3.33 | 3.89 | 3.34 | 0.04 | 5.79 | 5.35 | 6.11 | 0.06 | 2.265 | 1.269 | 60.46 | 26.2 |
| 4.8 | 2.49 | 2.86 | 2.68 | -0.15 | 5.44 | 5.38 | 4.80 | 0.20 | 2.065 | 1.260 | 61.31 | 24.8 |
| 4.9 | 1.76 | 1.01 | 1.96 | -0.17 | 3.89 | 4.40 | 4.50 | 0.23 | 1.750 | 1.218 | 60.50 | 22.7 |
| 5.0 | 2.15 | 2.43 | 2.33 | -0.14 | 3.35 | 2.96 | 3.22 | 0.05 | 1.765 | 0.900 | 45.63 | 16.6 |
| 5.1 | 2.15 | 1.44 | 3.38 | -0.16 | 3.19 | 3.76 | 2.68 | -0.19 | 1.774 | 0.906 | 46.83 | 17.4 |
| 5.2 | 2.03 | 1.97 | 2.42 | -0.07 | 3.12 | 3.00 | 4.41 | -0.12 | 1.768 | 0.993 | 52.32 | 18.1 |
| 5.3 | 1.93 | 1.83 | 1.97 | -0.14 | 2.80 | 2.33 | 3.82 | 0.14 | 1.651 | 0.903 | 48.52 | 15.7 |
| 5.4 | 2.26 | 2.18 | 2.75 | -0.10 | 2.06 | 2.30 | 4.26 | -0.10 | 1.752 | 0.820 | 44.89 | 14.7 |
| 5.5 | 2.57 | 2.21 | 1.19 | 0.29 | 2.61 | 1.86 | 3.91 | -0.20 | 1.646 | 0.848 | 47.29 | 15.3 |
| 5.6 | 1.83 | 2.43 | 1.05 | 0.05 | 2.28 | 1.67 | 2.66 | 0.17 | 1.516 | 0.727 | 41.25 | 12.4 |
| 5.7 | 2.34 | 3.01 | 1.53 | 0.09 | 2.22 | 1.81 | 2.27 | 0.29 | 1.644 | 0.639 | 36.93 | 11.6 |
| 5.8 | 2.68 | 3.02 | 2.19 | 0.15 | 1.80 | 1.75 | 1.90 | 0.20 | 1.707 | 0.533 | 31.32 | 10.4 |
| 5.9 | 2.45 | 3.14 | 2.33 | -0.12 | 1.96 | 1.84 | 1.85 | 0.19 | 1.715 | 0.549 | 32.83 | 10.7 |
| 6.0 | 2.75 | 3.38 | 2.49 | -0.13 | 1.38 | 1.89 | 2.03 | 0.21 | 1.767 | 0.500 | 30.39 | 10.8 |
| 6.1 | 3.14 | 3.32 | 2.68 | -0.42 | 1.85 | 2.14 | 1.63 | 0.12 | 1.820 | 0.516 | 31.88 | 11.5 |
| 6.2 | 3.38 | 4.44 | 3.14 | -0.35 | 1.68 | 2.33 | 1.82 | -0.06 | 1.974 | 0.491 | 30.88 | 13.0 |
| 6.3 | 4.13 | 3.75 | 3.50 | -0.24 | 2.28 | 2.61 | 1.85 | -0.20 | 2.024 | 0.555 | 35.41 | 14.3 |
| 6.4 | 4.53 | 3.85 | 4.19 | -0.18 | 3.17 | 3.82 | 2.42 | -0.31 | 2.170 | 0.723 | 46.87 | 18.0 |
| 6.5 | 3.67 | 2.58 | 3.50 | 0.08 | 3.85 | 3.28 | 3.55 | -0.36 | 2.008 | 0.886 | 58.36 | 18.4 |
| 6.6 | 2.82 | 3.28 | 2.45 | 0.12 | 3.59 | 3.35 | 3.36 | 0.03 | 1.912 | 0.898 | 60.08 | 17.7 |
| 6.7 | 1.70 | 2.80 | 2.42 | 0.01 | 2.99 | 2.53 | 2.62 | -0.02 | 1.713 | 0.792 | 53.77 | 14.5 |
| 6.8 | 3.24 | 4.01 | 3.23 | 0.00 | 2.73 | 3.55 | 2.81 | -0.02 | 2.014 | 0.752 | 51.86 | 16.5 |
| 6.9 | 5.13 | 1.63 | 3.55 | 0.26 | 3.32 | 3.55 | 3.82 | 0.01 | 2.048 | 0.870 | 60.82 | 19.6 |
| 7.0 | 2.27 | 2.16 | 2.51 | 0.22 | 6.79 | 5.68 | 6.33 | -0.59 | 2.120 | 1.478 | 104.83 | 28.8 |
| 7.1 | 1.39 | 0.64 | 1.69 | 0.03 | 4.86 | 4.21 | 4.81 | 0.46 | 1.736 | 1.333 | 95.90 | 25.2 |
| 7.2 | -0.20 | 0.53 | -0.41 | 0.53 | 4.30 | 3.59 | 3.90 | 0.15 | 1.397 | 1.406 | 102.62 | 27.9 |
| 7.3 | -0.66 | 0.51 | 0.00 | -0.09 | 3.03 | 3.41 | 3.45 | 0.31 | 1.274 | 1.293 | 95.68 | 25.9 |
| 7.4 | -0.36 | -0.09 | -0.45 | -0.17 | 2.21 | 2.66 | 2.12 | 0.07 | 1.014 | 1.151 | 86.33 | 24.9 |
| 7.5 | 0.55 | 0.05 | 0.22 | -0.11 | 1.63 | 1.49 | 1.70 | 0.01 | 0.975 | 0.825 | 62.68 | 15.2 |
| 7.6 | 0.53 | 0.88 | 0.46 | -0.01 | 1.88 | 1.49 | 1.54 | 0.20 | 1.089 | 0.751 | 57.87 | 11.7 |
| 7.7 | 0.84 | 0.93 | 0.92 | -0.09 | 1.31 | 1.26 | 1.34 | 0.10 | 1.114 | 0.585 | 45.65 | 7.4 |
| 7.8 | 1.19 | 1.45 | 0.98 | -0.07 | 1.03 | 1.05 | 1.00 | 0.09 | 1.181 | 0.434 | 34.29 | 4.6 |
| 7.9 | 1.72 | 1.57 | 1.54 | -0.06 | 1.22 | 1.46 | 1.10 | 0.08 | 1.351 | 0.465 | 37.24 | 5.9 |
| 8.0 | 2.11 | 1.78 | 1.87 | -0.36 | 1.52 | 1.21 | 1.26 | 0.16 | 1.459 | 0.456 | 36.95 | 6.9 |
| 8.1 | 1.66 | 2.02 | 1.98 | -0.06 | 1.31 | 1.38 | 1.43 | -0.10 | 1.452 | 0.473 | 38.81 | 6.9 |
| 8.2 | 2.06 | 1.99 | 1.98 | 0.01 | 1.70 | 1.23 | 1.67 | -0.26 | 1.506 | 0.510 | 42.40 | 7.9 |
| 8.3 | 1.61 | 2.16 | 1.60 | -0.04 | 1.49 | 1.18 | 1.34 | -0.17 | 1.419 | 0.471 | 39.65 | 6.7 |
| 8.4 | 1.89 | 2.13 | 1.89 | 0.02 | 1.23 | 1.35 | 1.04 | -0.09 | 1.463 | 0.412 | 35.06 | 6.2 |
| 8.5 | 2.03 | 2.50 | 2.11 | 0.16 | 0.94 | 1.24 | 1.07 | -0.04 | 1.530 | 0.354 | 30.48 | 6.2 |
| 8.6 | 2.44 | 2.53 | 2.53 | 0.07 | 1.01 | 1.22 | 1.08 | -0.01 | 1.617 | 0.340 | 29.65 | 7.1 |
| 8.7 | 2.40 | 2.75 | 2.42 | -0.08 | 1.05 | 1.20 | 1.19 | 0.00 | 1.627 | 0.352 | 31.05 | 7.4 |
| 8.8 | 2.86 | 3.08 | 2.65 | -0.03 | 1.22 | 1.45 | 1.15 | -0.02 | 1.732 | 0.368 | 32.81 | 8.8 |
| 8.9 | 2.71 | 2.94 | 2.81 | 0.02 | 1.35 | 1.61 | 1.28 | -0.14 | 1.728 | 0.409 | 36.93 | 9.2 |
| 9.0 | 2.83 | 2.87 | 3.00 | 0.08 | 1.46 | 1.88 | 1.53 | 0.00 | 1.764 | 0.461 | 42.03 | 10.2 |
| 9.1 | 3.18 | 3.26 | 3.23 | -0.02 | 1.31 | 1.77 | 1.60 | 0.14 | 1.844 | 0.423 | 38.99 | 10.8 |
| 9.2 | 3.48 | 3.41 | 3.48 | -0.20 | 1.57 | 1.90 | 1.88 | 0.08 | 1.917 | 0.464 | 43.31 | 12.1 |
| 9.3 | 3.74 | 3.52 | 3.67 | -0.17 | 1.89 | 2.37 | 1.90 | -0.16 | 1.979 | 0.519 | 48.92 | 13.5 |
| 9.4 | 3.77 | 3.80 | 3.92 | 0.03 | 2.72 | 3.19 | 2.62 | -0.08 | 2.073 | 0.686 | 65.34 | 16.4 |
| 9.5 | 3.81 | 3.23 | 3.19 | 0.26 | 2.86 | 2.57 | 3.15 | -0.02 | 1.982 | 0.722 | 69.47 | 15.8 |
| 9.6 | 3.04 | 3.18 | 3.20 | 0.07 | 3.28 | 3.00 | 3.01 | -0.01 | 1.943 | 0.798 | 77.61 | 16.4 |
| 9.7 | 2.90 | 3.32 | 2.82 | -0.01 | 3.23 | 3.50 | 2.98 | -0.04 | 1.928 | 0.839 | 82.49 | 16.9 |
| 9.8 | 2.87 | 2.28 | 2.92 | 0.04 | 3.26 | 3.75 | 3.61 | -0.38 | 1.889 | 0.937 | 93.04 | 18.2 |
| 9.9 | 2.56 | 2.29 | 2.12 | 0.26 | 3.67 | 3.32 | 3.54 | -0.20 | 1.807 | 0.971 | 97.39 | 18.1 |
| 10.0 | 1.79 | 2.24 | 2.43 | 0.16 | 3.37 | 3.05 | 3.58 | 0.18 | 1.750 | 0.953 | 96.62 | 17.4 |
| 10.1 | 2.10 | 2.46 | 1.46 | -0.12 | 2.96 | 3.06 | 3.56 | 0.15 | 1.700 | 0.939 | 96.14 | 17.0 |
| 10.2 | 1.65 | 1.33 | 1.24 | 0.31 | 3.21 | 3.09 | 2.91 | 0.10 | 1.547 | 0.993 | 102.62 | 17.3 |
| 10.3 | 2.03 | 1.82 | 1.77 | 0.18 | 2.88 | 2.81 | 2.79 | 0.26 | 1.623 | 0.871 | 90.91 | 15.0 |
| 10.4 | 1.51 | 1.90 | 1.80 | -0.22 | 2.76 | 2.88 | 2.68 | 0.22 | 1.583 | 0.876 | 92.35 | 15.0 |
| 10.5 | 1.91 | 2.07 | 1.82 | -0.15 | 2.85 | 3.03 | 2.68 | -0.06 | 1.640 | 0.869 | 92.49 | 15.1 |
| 10.6 | 2.09 | 1.93 | 1.99 | 0.05 | 2.89 | 3.10 | 2.81 | 0.00 | 1.667 | 0.880 | 94.53 | 15.5 |
| 10.7 | 1.95 | 2.03 | 2.21 | 0.07 | 3.02 | 3.04 | 2.95 | 0.10 | 1.689 | 0.889 | 96.39 | 15.8 |
| 10.8 | 1.80 | 2.01 | 1.95 | -0.09 | 3.06 | 3.25 | 2.95 | 0.10 | 1.667 | 0.927 | 101.43 | 16.4 |
| 10.9 | 1.89 | 1.99 | 1.79 | -0.05 | 3.09 | 3.21 | 3.08 | 0.08 | 1.664 | 0.939 | 103.75 | 16.6 |
| 11.0 | 1.86 | 1.77 | 1.91 | -0.12 | 3.15 | 3.48 | 3.16 | 0.14 | 1.673 | 0.975 | 108.72 | 17.4 |
| 11.1 | 1.83 | 1.61 | 1.74 | -0.24 | 3.15 | 3.47 | 3.23 | 0.14 | 1.649 | 0.996 | 112.09 | 17.7 |
| 11.2 | 1.92 | 1.60 | 1.67 | -0.23 | 3.40 | 3.53 | 3.48 | 0.01 | 1.675 | 1.036 | 117.55 | 18.6 |
| 11.3 | 1.64 | 1.41 | 1.32 | -0.15 | 3.13 | 3.44 | 3.40 | 0.09 | 1.594 | 1.043 | 119.40 | 18.5 |
| 11.4 | 1.81 | 1.34 | 1.20 | -0.31 | 3.39 | 3.84 | 3.35 | -0.14 | 1.622 | 1.087 | 125.56 | 19.6 |
| 11.5 | 1.49 | 1.11 | 1.40 | -0.20 | 3.77 | 3.60 | 3.40 | -0.36 | 1.607 | 1.117 | 130.25 | 20.1 |
| 11.6 | 1.28 | 0.85 | 1.21 | 0.04 | 3.67 | 3.75 | 3.09 | -0.11 | 1.547 | 1.131 | 133.03 | 20.3 |
| 11.7 | 1.10 | 0.86 | 1.04 | -0.04 | 3.49 | 3.33 | 3.42 | -0.14 | 1.510 | 1.131 | 134.11 | 20.3 |
| 11.8 | 0.94 | 0.78 | 0.93 | -0.11 | 3.47 | 3.37 | 3.15 | -0.28 | 1.471 | 1.131 | 135.29 | 20.3 |
| 11.9 | 0.78 | 0.65 | 0.71 | 0.04 | 3.41 | 3.41 | 3.09 | -0.24 | 1.430 | 1.156 | 139.44 | 21.0 |
| 12.0 | 0.62 | 0.61 | 1.03 | 0.09 | 3.32 | 3.25 | 3.00 | -0.17 | 1.419 | 1.123 | 136.64 | 20.2 |
| 12.1 | 0.52 | 0.53 | 0.76 | 0.13 | 3.26 | 3.19 | 3.22 | -0.14 | 1.394 | 1.158 | 141.96 | 21.2 |
| 12.2 | 0.61 | 0.36 | 0.70 | 0.03 | 2.97 | 3.00 | 3.18 | 0.03 | 1.353 | 1.128 | 139.52 | 20.6 |
| 12.3 | 0.56 | 0.44 | 0.53 | 0.10 | 2.94 | 3.14 | 3.23 | -0.05 | 1.353 | 1.148 | 143.14 | 21.0 |
| 12.4 | 0.60 | 0.47 | 0.58 | 0.04 | 2.98 | 2.99 | 3.02 | -0.07 | 1.342 | 1.118 | 140.50 | 20.3 |
| 12.5 | 0.57 | 0.39 | 0.58 | 0.07 | 3.00 | 2.91 | 2.95 | -0.04 | 1.325 | 1.115 | 141.23 | 20.3 |
| 13.0 | 0.41 | 0.12 | 0.30 | 0.04 | 2.98 | 2.85 | 2.75 | -0.09 | 1.256 | 1.140 | 150.20 | 21.4 |
| 13.5 | -0.20 | -0.14 | -0.27 | 0.05 | 3.05 | 2.77 | 2.79 | 0.07 | 1.156 | 1.241 | 169.77 | 25.3 |
| 14.0 | -0.58 | -0.42 | -0.21 | 0.01 | 2.34 | 2.75 | 2.38 | 0.11 | 1.030 | 1.209 | 171.59 | 26.3 |
| 14.5 | -0.58 | -0.71 | -0.51 | -0.04 | 1.89 | 1.97 | 2.10 | 0.08 | 0.858 | 1.157 | 169.97 | 28.4 |
| 15.0 | -0.46 | -0.55 | -0.54 | -0.05 | 1.65 | 1.57 | 1.60 | 0.03 | 0.766 | 1.051 | 159.74 | 27.5 |
| 15.5 | -0.42 | -0.52 | -0.46 | -0.03 | 1.32 | 1.24 | 1.36 | 0.08 | 0.679 | 0.964 | 151.41 | 27.6 |
| 16.0 | -0.23 | -0.46 | -0.34 | -0.08 | 1.17 | 1.11 | 1.15 | -0.06 | 0.652 | 0.876 | 142.08 | 25.6 |
| 16.5 | -0.14 | -0.16 | -0.17 | -0.02 | 1.01 | 0.84 | 0.95 | -0.03 | 0.630 | 0.742 | 124.10 | 21.6 |
| 17.0 | 0.06 | 0.11 | 0.07 | 0.01 | 0.95 | 0.90 | 0.90 | 0.00 | 0.707 | 0.647 | 111.44 | 15.1 |
| 17.5 | -0.22 | -0.21 | -0.21 | 0.01 | 0.90 | 0.90 | 0.88 | 0.00 | 0.594 | 0.752 | 133.44 | 23.5 |
| 18.0 | -0.03 | 0.15 | 0.00 | 0.02 | 0.89 | 0.83 | 0.88 | -0.04 | 0.673 | 0.643 | 117.32 | 16.2 |
| 18.5 | -0.15 | -0.03 | -0.13 | 0.00 | 0.76 | 0.88 | 0.79 | 0.03 | 0.596 | 0.679 | 127.34 | 20.9 |
| 19.0 | -0.04 | -0.02 | -0.06 | 0.00 | 0.73 | 0.75 | 0.70 | 0.00 | 0.586 | 0.619 | 119.28 | 19.2 |
| 19.5 | -0.02 | 0.00 | 0.02 | 0.02 | 0.66 | 0.68 | 0.65 | -0.03 | 0.573 | 0.577 | 113.95 | 18.3 |
| 20.0 | 0.02 | 0.06 | 0.03 | 0.00 | 0.61 | 0.56 | 0.59 | 0.01 | 0.559 | 0.526 | 106.70 | 17.4 |
| 20.5 | 0.03 | 0.10 | 0.01 | 0.02 | 0.54 | 0.60 | 0.53 | -0.01 | 0.551 | 0.507 | 105.32 | 17.4 |
| 21.0 | 0.06 | -0.02 | 0.09 | 0.02 | 0.45 | 0.50 | 0.44 | 0.00 | 0.504 | 0.459 | 97.79 | 18.5 |
| 21.5 | 0.11 | 0.05 | 0.13 | 0.01 | 0.38 | 0.40 | 0.42 | 0.00 | 0.506 | 0.396 | 86.29 | 16.6 |
| 22.0 | 0.17 | 0.13 | 0.15 | 0.00 | 0.35 | 0.33 | 0.36 | 0.00 | 0.514 | 0.337 | 75.12 | 14.6 |
| 22.5 | 0.24 | 0.18 | 0.21 | 0.00 | 0.31 | 0.29 | 0.32 | 0.00 | 0.539 | 0.285 | 64.99 | 12.0 |
| 23.0 | 0.06 | 0.26 | 0.23 | 0.02 | 1.59 | 0.32 | 0.35 | -0.19 | 0.692 | 0.545 | 126.93 | 12.8 |
| 23.5 | 0.28 | 0.31 | 0.17 | -0.02 | 0.28 | 0.30 | 0.33 | 0.01 | 0.568 | 0.264 | 62.99 | 10.3 |
| 24.0 | 0.28 | 0.27 | 0.27 | 0.00 | 0.26 | 0.24 | 0.24 | -0.01 | 0.566 | 0.217 | 52.75 | 9.4 |
| 24.5 | 0.28 | 0.29 | 0.29 | 0.00 | 0.22 | 0.21 | 0.21 | 0.00 | 0.570 | 0.188 | 46.63 | 8.8 |
| 25.0 | 0.31 | 0.32 | 0.32 | 0.01 | 0.18 | 0.19 | 0.18 | 0.00 | 0.584 | 0.156 | 39.51 | 7.8 |

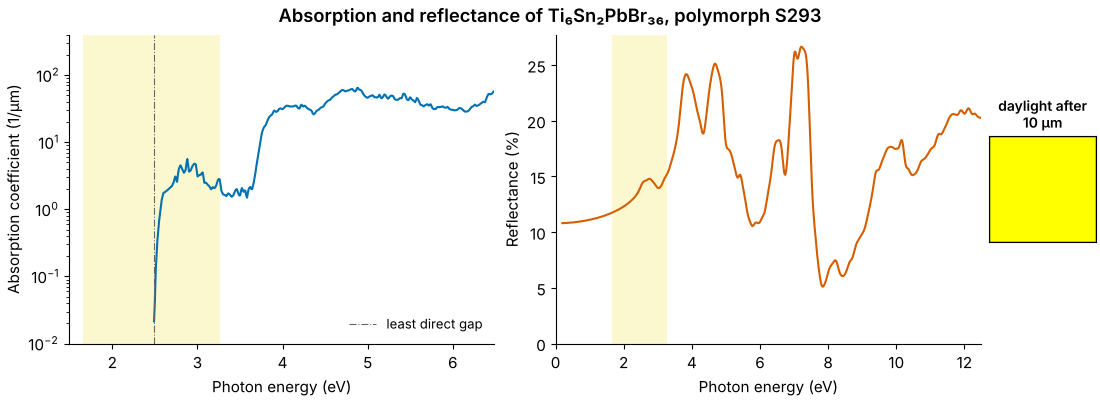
The absorption coefficient of the mean permittivity (left), and the reflectance face on as a mean over polarisations, smoothed by 0.05 eV (middle), moved up by 0.76 eV to HSE06's gap. Yellow marks the visible range. The square is the colour of daylight after 10 µm of the crystal, with no loss to reflection.

Daylight that has passed 10 µm of the crystal has the CIELAB coordinates L* 98, a* -23, b* 119, which is yellow. With no shift it has L* 0, a* 2, b* 0, which is black. Daylight and the eye are the CIE's standards, D65 and the observer of 1931.

These are the most prominent peaks of the mean ε₂ between bands below 12 eV, after smoothing by 0.1 eV. The shares are those of the transitions within 0.25 eV of each, by the shells on which they start and end.

| Energy (eV) | ε₂ | Largest shares |
| --- | --- | --- |
| 2.88 | 0.58 | Br p → Br p 62% and Br p → Pb s 30% |
| 4.04 | 3.93 | Br p → Ti d 72% and Br p → Br p 19% |
| 4.70 | 5.12 | Br p → Ti d 65% and Br p → Br p 23% |
| 7.04 | 4.78 | Br p → Ti d 38% and Br p → Br p 23% |
| 9.86 | 3.40 | Br p → Br p 24%, Br p → Br d 22% and Br p → Br s 16% |
| 11.54 | 3.50 | Br p → Br d 35%, Br p → Br p 24% and Br p → Ti d 9% |

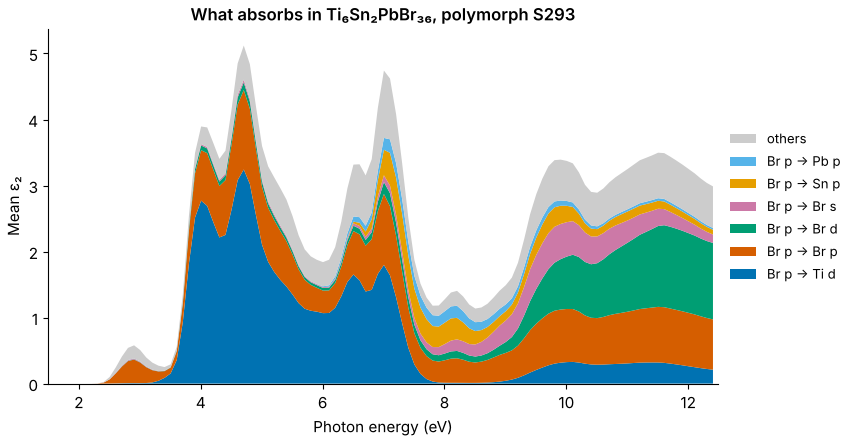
The mean ε₂, moved up by 0.76 eV to HSE06's gap, smoothed by 0.1 eV and split by the shells on which its transitions start and end. The shares are those at the coarser mesh's points, by the states' weights in the atoms' spheres.

#### Energy loss and films

A fast electron loses energy in proportion to −Im(1/ε), which peaks at a plasmon, where ε₁ passes through zero. A peak at which ε₁ stays far from zero comes from transitions between bands, and the main plasmon can lie above the range shown. Local fields, which are left out, move such peaks, and transitions above 30 eV count here only by their static part.

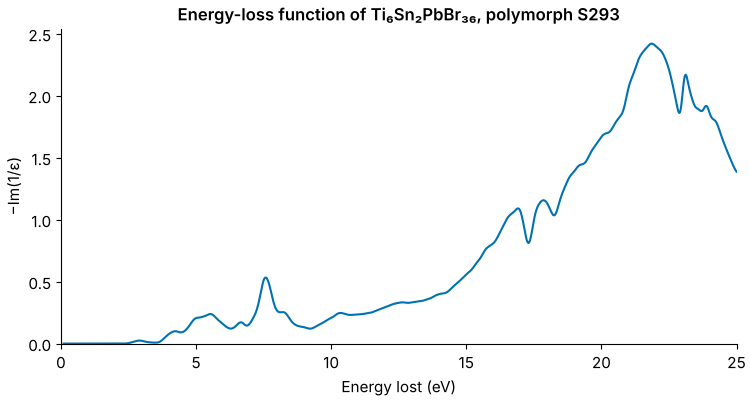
The loss function of the mean permittivity, as fast electrons would see it at small angles, moved up by 0.76 eV to HSE06's gap, smoothed by 0.1 eV.

| Peak (eV) | −Im(1/ε) | ε₁ there | ε₂ there |
| --- | --- | --- | --- |
| 7.58 | 0.53 | 0.73 | 1.68 |
| 16.92 | 1.09 | -0.01 | 0.86 |
| 21.86 | 2.42 | 0.13 | 0.36 |
| 23.12 | 2.17 | 0.21 | 0.28 |

A free-standing film of thickness d passes the share |(1 − r²) e^(iδ) / (1 − r² e^(2iδ))|² of the light, with r = (√ε − 1)/(√ε + 1) and δ = 2π √ε d/λ. The table gives it in %, for the mean permittivity.

| Wavelength (nm) | 50 nm | 200 nm | 1000 nm |
| --- | --- | --- | --- |
| 193 | 5.6 | 0.0 | 0.0 |
| 248 | 9.2 | 0.0 | 0.0 |
| 355 | 55.1 | 47.9 | 13.2 |
| 405 | 50.5 | 38.7 | 2.1 |
| 486 | 54.5 | 72.4 | 38.0 |
| 589 | 65.4 | 61.8 | 92.2 |
| 656 | 69.5 | 75.0 | 70.8 |
| 1064 | 84.9 | 78.4 | 80.6 |
| 1550 | 92.1 | 64.3 | 65.4 |
| 2500 | 96.8 | 72.1 | 66.3 |

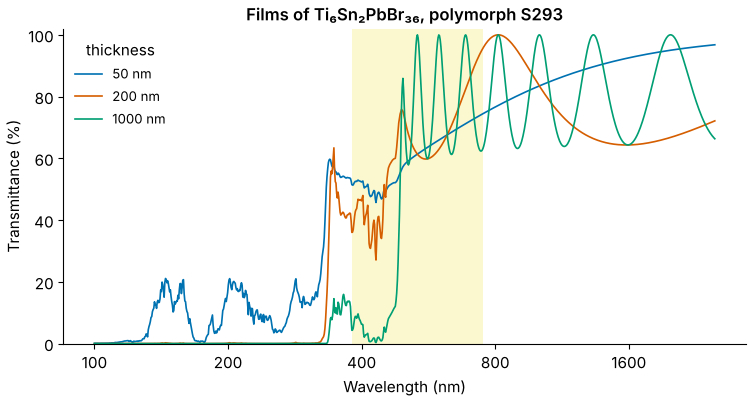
The transmittance of free-standing films of fine grains, with their interference fringes, moved up by 0.76 eV to HSE06's gap. Yellow marks the visible range.

#### Refractive index

Under the gap the principal indices are the roots of the tensor's eigenvalues, and the birefringence is the greatest less the least. The lattice's part, which lowers the index in the infrared, is left out.

| Wavelength (nm) | Least | Middle | Greatest | Mean | Birefringence |
| --- | --- | --- | --- | --- | --- |
| 589 | 2.088 | 2.089 | 2.111 | 2.096 | 0.023 |
| 656 | 2.059 | 2.060 | 2.081 | 2.067 | 0.022 |
| 1064 | 2.001 | 2.003 | 2.021 | 2.008 | 0.020 |
| 1550 | 1.985 | 1.987 | 2.005 | 1.992 | 0.019 |
| 2500 | 1.977 | 1.979 | 1.996 | 1.984 | 0.019 |
| 5000 | 1.973 | 1.975 | 1.992 | 1.980 | 0.019 |

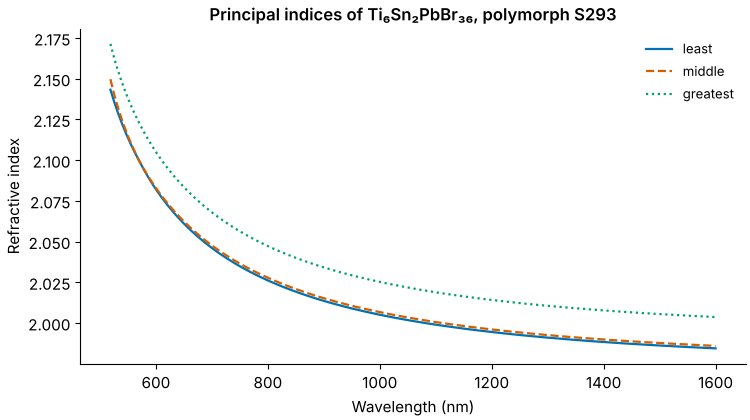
The three principal refractive indices where the crystal doesn't absorb by direct transitions, moved up by 0.76 eV to HSE06's gap. The lattice's part is left out.

Up to 1.87 eV the mean permittivity fits Sellmeier's form n² = 2.5424 + 1.3738 λ²/(λ² − 0.08839), with λ in µm, and misses by 1.8e-04 as a root mean square. From it come the group index, n − λ dn/dλ, and the dispersion of the group velocity, λ³/(2πc²) d²n/dλ². The lattice's part, which turns the dispersion negative in the infrared, is left out.

| Wavelength (nm) | Index | Group index | Dispersion (fs²/mm) |
| --- | --- | --- | --- |
| 1064 | 2.008 | 2.071 | 392 |
| 1550 | 1.992 | 2.020 | 236 |
| 2500 | 1.984 | 1.994 | 136 |

#### Excitons

The gap is indirect, so this is the exciton between the two band edges, and not the one that light makes directly. The band structure's run gave the edges' curvatures along x, y and z, as inverse masses in units of the free electron's: 0.420, 0.661, 0.514 for holes and 0.021, 1.123, 0.084 for electrons. Their means are 0.532 and 0.409, so the reduced mass is μ = 1/(0.532 + 0.409) = 1.063. With the electronic permittivity ε = 3.92, the hydrogen model binds an exciton by 13.606 eV × μ/ε² = 943 meV, at a radius of 0.529 Å × ε/μ = 2.0 Å. That radius is under 8 Å, the least at which the model is trusted here, so the number only says that the exciton is tightly bound.

#### As a solar absorber

A film of thickness d with a mirror behind it absorbs the share 1 − exp(−2αd) of each energy in the standard spectrum AM1.5G (ASTM G173, 1000 W/m²), which gives its short-circuit current J. Its dark current is taken as the emission of a perfect absorber with its gap of 2.4840 eV, without spin–orbit coupling, at 300 K: J₀ = 2πq (kT)³ (x² + 2x + 2) exp(−x)/(h³c²) = 4.81e-36 mA/cm², with q the electron's charge and x the gap over kT. So a weak edge lowers the current, and isn't allowed to raise the open-circuit voltage, V = kT ln(J/J₀ + 1)/q. The efficiency is the greatest power on the diode's curve, J × V × the fill factor, over the sunlight's. All the sunlight above the gap would give 6.4 mA/cm² and 12.9%, which is Shockley and Queisser's limit. Defects, reflection and transport are left out.

| Thickness (nm) | J (mA/cm²) | Share of the light above the gap (%) | V (V) | Fill factor | Efficiency (%) |
| --- | --- | --- | --- | --- | --- |
| 50 | 1.42 | 22 | 2.111 | 0.935 | 2.8 |
| 100 | 2.39 | 37 | 2.125 | 0.935 | 4.7 |
| 200 | 3.66 | 57 | 2.136 | 0.935 | 7.3 |
| 500 | 5.17 | 81 | 2.145 | 0.935 | 10.4 |
| 1000 | 5.75 | 90 | 2.148 | 0.935 | 11.5 |
| 2000 | 5.98 | 93 | 2.149 | 0.935 | 12.0 |
| 5000 | 6.14 | 96 | 2.149 | 0.935 | 12.3 |

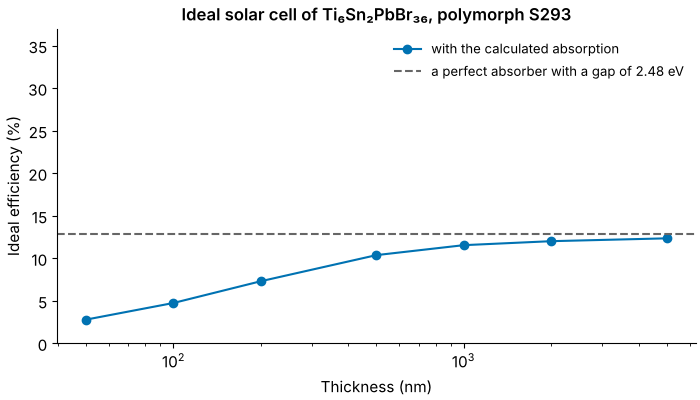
An ideal solar cell's efficiency against the film's thickness, with two passes of the light and a perfect absorber's dark current.

#### Error bars

Each value was found again from the coarser mesh's spectrum, and with the gap raised by its own error bar. Its error bar is the root of the sum of the two changes' squares. That covers the sampling of the Brillouin zone alone, and not along a₂ and a₃, where both meshes have the same count. The last column has each value with r²SCAN+rVV10's own gap, and so shows how much it hangs on the functional. Neither covers excitons, local fields or the lattice's motion.

|  | Finer mesh | Coarser mesh | Gap raised by its error bar | ± | With no shift |
| --- | --- | --- | --- | --- | --- |
| Mean electronic permittivity after the shift | 3.916 | 3.850 | 3.916 | 0.066 | 4.299 |
| Least principal permittivity | 3.889 | 3.819 | 3.889 | 0.070 | 4.266 |
| Greatest principal permittivity | 3.963 | 3.888 | 3.963 | 0.076 | 4.358 |
| Mean index at 589 nm | 2.0959 | 2.0774 | 2.0958 | 0.0185 | – |
| Birefringence at 589 nm without local fields | 0.0231 | 0.0236 | 0.0231 | 0.0005 | – |
| Energy at which absorption first reaches 1 per µm (eV) | 2.565 | 2.561 | 2.566 | 0.004 | 1.827 |
| Absorption 0.5 eV above the least direct gap (1/µm) | 3.91 | 3.49 | 3.91 | 0.43 | 2.69 |
| Absorption 1 eV above the least direct gap (1/µm) | 1.63 | 1.77 | 1.62 | 0.14 | 1.16 |
| Ideal solar efficiency of a 500 nm film (%) | 10.38 | 10.55 | 10.37 | 0.17 | 22.00 |
| Ideal solar efficiency of a 2 µm film (%) | 12.02 | 12.03 | 12.01 | 0.01 | 26.85 |
| Solar limit of a perfect absorber with the same gap (%) | 12.87 | 12.87 | 12.87 | 0.00 | 28.55 |
| Reflectance at 589 nm (%) | 12.53 | 12.26 | 12.53 | 0.27 | 15.39 |

The error bar of HSE06's gaps is the 0.0002 eV between its two meshes, and covers the mesh alone.

#### Limits

The shift rests on HSE06. Another hybrid can give another gap, which the error bars don't cover.

The exciton's radius is too small for the hydrogen model, so its binding is only a rough size.

Local fields differ between the axes, so they can change the birefringence by far more than its error bar here. A self-consistent response to a field includes them, and this spectrum doesn't.



Further known sources of error: the limited number of empty bands.

## Carrier masses of Ti6Sn2PbBr36 (S293)

The bands are VASP's, in r²SCAN, with a Hubbard U where the polymorph has one.

The values are those of state S293, which stands for the polymorph.

### The bands

The cell, in Å, is the one relaxed in r²SCAN+rVV10, with 45 atoms. Tensors below are in its Cartesian frame, directions in square brackets are the nearest short multiples of its vectors, within 8°, and k-points are fractions of its reciprocal vectors.

```
    0.0000    -8.0643     0.0000
  -13.6060     4.0322    -0.0026
   -0.3410     4.0322   -14.5437
```

The density was found in r²SCAN without spin–orbit coupling, in VASP, with plane waves to 500 eV on a 4×4×4 mesh. rVV10, which serves the forces, is left out.

VASP printed these iterations, with the energy, its change and the residuals:

```
       N       E                     dE             d eps       ncg     rms          rms(c)
DAV:   1    -0.727600020656E+03   -0.72760E+03   -0.79426E+00 19035   0.246E+01    0.863E+00
DAV:   2    -0.726663142013E+03    0.93688E+00   -0.54819E+00 20145   0.259E+01    0.902E+00
DAV:   3    -0.725086575853E+03    0.15766E+01   -0.11912E+00 19245   0.181E+01    0.125E+00
DAV:   4    -0.725144639524E+03   -0.58064E-01   -0.36656E-01 20295   0.245E+00    0.601E-01
DAV:   5    -0.725148426272E+03   -0.37867E-02   -0.47313E-02 20775   0.141E+00    0.468E-01
DAV:   6    -0.725146808291E+03    0.16180E-02   -0.67993E-03 19875   0.693E-01    0.210E-01
DAV:   7    -0.725146621568E+03    0.18672E-03   -0.36085E-03 19335   0.518E-01    0.169E-01
DAV:   8    -0.725146087769E+03    0.53380E-03   -0.11223E-03 15615   0.386E-01    0.439E-02
DAV:   9    -0.725146045311E+03    0.42458E-04   -0.30590E-04 10800   0.911E-02    0.178E-02
DAV:  10    -0.725146038425E+03    0.68865E-05   -0.68069E-05  8475   0.113E-01
   1 F= -.72514604E+03 E0= -.72514604E+03  d E =-.117842E-14
```

Transport needs the bands' slopes within a few kT of each edge, which a uniform mesh smooths over where a valley is narrow. So the levels were found on a 6×6×6 mesh. No band bends sharply enough near an edge to need a finer spacing there. The mesh has 68 distinct k-points. 48 valence and 6 conduction bands come within 1.2 eV of the edges, and BoltzTraP2 fitted each by a Fourier series that reaches 161 Å in real space. The density, the levels and the fit took 6335 s on 60 CPUs (Intel Xeon).

These are the levels in eV that VASP returned at those k-points, beginning with the nearest to either edge. V1 is the highest valence level and C1 the lowest conduction level.

| k | V3 | V2 | V1 | C1 | C2 | C3 |
| --- | --- | --- | --- | --- | --- | --- |
| (0, 0, 0.5) | −1.4225 | −1.3843 | −1.3427 | 0.3987 | 1.4974 | 1.5432 |
| (0, 0, 0) | −1.4144 | −1.4088 | −1.3910 | 0.3930 | 1.4950 | 1.5456 |
| (0, 0.167, 0) | −1.4173 | −1.4132 | −1.3886 | 0.3935 | 1.4957 | 1.5432 |
| (0, 0, 0.167) | −1.4119 | −1.4048 | −1.3760 | 0.3944 | 1.4955 | 1.5449 |
| (0, 0.333, 0) | −1.4371 | −1.4145 | −1.3873 | 0.3944 | 1.4970 | 1.5382 |
| (0, 0.167, −0.167) | −1.4175 | −1.4110 | −1.3824 | 0.3947 | 1.4956 | 1.5378 |
| (0, 0.5, 0) | −1.4396 | −1.4158 | −1.3876 | 0.3949 | 1.4975 | 1.5357 |
| (0, 0.167, 0.167) | −1.4266 | −1.4071 | −1.3692 | 0.3950 | 1.4965 | 1.5413 |
| (0, 0.333, −0.167) | −1.4223 | −1.4198 | −1.3838 | 0.3956 | 1.4964 | 1.5304 |
| (0, 0.333, 0.167) | −1.4337 | −1.4124 | −1.3743 | 0.3959 | 1.4974 | 1.5318 |
| (0, 0.5, 0.167) | −1.4372 | −1.4183 | −1.3821 | 0.3962 | 1.4973 | 1.5278 |
| (0, 0, 0.333) | −1.4225 | −1.3899 | −1.3524 | 0.3973 | 1.4967 | 1.5437 |
| (0, 0.167, −0.333) | −1.4154 | −1.3994 | −1.3654 | 0.3975 | 1.4965 | 1.5313 |
| (0, 0.167, 0.333) | −1.4258 | −1.3974 | −1.3517 | 0.3978 | 1.4975 | 1.5326 |
| (0, 0.333, −0.333) | −1.4226 | −1.4159 | −1.3748 | 0.3983 | 1.4967 | 1.5201 |
| (0, 0.333, 0.333) | −1.4328 | −1.4094 | −1.3653 | 0.3985 | 1.4982 | 1.5200 |
| (0, 0.5, 0.333) | −1.4229 | −1.4218 | −1.3761 | 0.3988 | 1.4976 | 1.5156 |
| (0, 0.167, 0.5) | −1.4242 | −1.3920 | −1.3512 | 0.3991 | 1.4978 | 1.5283 |
| (0, 0.333, 0.5) | −1.4210 | −1.4129 | −1.3676 | 0.3997 | 1.4984 | 1.5148 |
| (0, 0.5, 0.5) | −1.4255 | −1.4176 | −1.3746 | 0.4001 | 1.4989 | 1.5094 |
| (0.167, 0, 0.333) | −1.4230 | −1.4109 | −1.3825 | 0.4608 | 1.5192 | 1.5476 |
| (0.167, 0, 0.5) | −1.4224 | −1.4071 | −1.3872 | 0.4607 | 1.5183 | 1.5470 |
| (0.167, 0.167, 0.333) | −1.4386 | −1.4098 | −1.3908 | 0.4613 | 1.5197 | 1.5389 |
| (0.167, 0.167, 0.167) | −1.4440 | −1.4190 | −1.3936 | 0.4596 | 1.5176 | 1.5474 |
| (0.167, 0, 0.167) | −1.4350 | −1.4148 | −1.3937 | 0.4590 | 1.5169 | 1.5494 |
| (0.333, 0.333, 0.333) | −1.4729 | −1.4552 | −1.3957 | 0.5761 | 1.5456 | 1.5524 |
| (0.333, 0.333, 0.167) | −1.4734 | −1.4545 | −1.3973 | 0.5755 | 1.5450 | 1.5536 |
| (0.167, 0.333, 0.333) | −1.4478 | −1.4123 | −1.3980 | 0.4618 | 1.5192 | 1.5334 |
| (0.333, 0.167, 0.333) | −1.4717 | −1.4573 | −1.3982 | 0.5759 | 1.5451 | 1.5517 |
| (0.167, 0.333, 0.167) | −1.4450 | −1.4199 | −1.3985 | 0.4600 | 1.5167 | 1.5442 |
| (0.167, 0.333, 0.5) | −1.4486 | −1.4128 | −1.3987 | 0.4617 | 1.5179 | 1.5342 |
| (0.167, 0.167, 0.5) | −1.4369 | −1.4054 | −1.3988 | 0.4612 | 1.5177 | 1.5397 |
| (0.333, 0.167, 0.5) | −1.4716 | −1.4560 | −1.3995 | 0.5753 | 1.5427 | 1.5531 |
| (0.333, 0.333, 0) | −1.4760 | −1.4543 | −1.4003 | 0.5744 | 1.5446 | 1.5549 |
| (0.333, 0.167, 0.167) | −1.4763 | −1.4567 | −1.4004 | 0.5755 | 1.5463 | 1.5522 |
| (0.167, 0.333, −0.333) | −1.4477 | −1.4171 | −1.4013 | 0.4599 | 1.5154 | 1.5434 |
| (0.167, 0, −0.333) | −1.4325 | −1.4111 | −1.4017 | 0.4589 | 1.5156 | 1.5474 |
| (0.333, 0.333, −0.167) | −1.4773 | −1.4548 | −1.4017 | 0.5739 | 1.5449 | 1.5551 |
| (0.167, 0.167, −0.333) | −1.4473 | −1.4145 | −1.4023 | 0.4593 | 1.5149 | 1.5448 |
| (0.167, 0.333, 0) | −1.4436 | −1.4255 | −1.4029 | 0.4582 | 1.5155 | 1.5525 |
| (0.333, 0.167, −0.333) | −1.4736 | −1.4551 | −1.4031 | 0.5742 | 1.5418 | 1.5549 |
| (0.333, 0, 0.333) | −1.4712 | −1.4596 | −1.4033 | 0.5757 | 1.5434 | 1.5523 |
| (0.333, 0.167, 0) | −1.4787 | −1.4552 | −1.4037 | 0.5745 | 1.5452 | 1.5542 |
| (0.167, 0.333, −0.167) | −1.4469 | −1.4219 | −1.4046 | 0.4581 | 1.5150 | 1.5501 |
| (0.333, 0, 0.5) | −1.4723 | −1.4615 | −1.4046 | 0.5750 | 1.5411 | 1.5529 |
| (0.333, 0.167, −0.167) | −1.4766 | −1.4550 | −1.4051 | 0.5738 | 1.5432 | 1.5555 |
| (0.167, 0.167, 0) | −1.4443 | −1.4223 | −1.4052 | 0.4577 | 1.5154 | 1.5505 |
| (0.333, −0.167, 0.333) | −1.4705 | −1.4588 | −1.4058 | 0.5755 | 1.5425 | 1.5531 |
| (0.333, 0, 0.167) | −1.4752 | −1.4576 | −1.4061 | 0.5753 | 1.5438 | 1.5531 |
| (0.167, 0, 0) | −1.4448 | −1.4227 | −1.4074 | 0.4571 | 1.5147 | 1.5489 |
| (0.167, 0, −0.167) | −1.4488 | −1.4251 | −1.4071 | 0.4571 | 1.5142 | 1.5481 |
| (0.167, 0.167, −0.167) | −1.4505 | −1.4197 | −1.4078 | 0.4576 | 1.5144 | 1.5481 |
| (0.333, −0.167, 0.167) | −1.4742 | −1.4595 | −1.4083 | 0.5751 | 1.5414 | 1.5536 |
| (0.333, 0, −0.333) | −1.4775 | −1.4605 | −1.4090 | 0.5740 | 1.5393 | 1.5547 |
| (0.333, 0, 0) | −1.4772 | −1.4557 | −1.4106 | 0.5743 | 1.5419 | 1.5550 |
| (0.5, 0, 0.5) | −1.4941 | −1.4645 | −1.4107 | 0.6282 | 1.5461 | 1.5604 |
| (0.5, 0, 0.333) | −1.4911 | −1.4646 | −1.4109 | 0.6283 | 1.5457 | 1.5619 |
| (0.5, 0.167, 0.333) | −1.4910 | −1.4629 | −1.4111 | 0.6284 | 1.5442 | 1.5626 |
| (0.5, 0.167, 0.5) | −1.4938 | −1.4644 | −1.4111 | 0.6283 | 1.5460 | 1.5612 |
| (0.5, 0.167, −0.333) | −1.4932 | −1.4661 | −1.4113 | 0.6283 | 1.5474 | 1.5623 |
| (0.5, 0, 0.167) | −1.4857 | −1.4654 | −1.4114 | 0.6285 | 1.5455 | 1.5634 |
| (0.5, 0.167, 0.167) | −1.4889 | −1.4629 | −1.4115 | 0.6285 | 1.5441 | 1.5632 |
| (0.5, 0.167, −0.167) | −1.4906 | −1.4664 | −1.4115 | 0.6284 | 1.5470 | 1.5631 |
| (0.5, 0, 0) | −1.4830 | −1.4663 | −1.4116 | 0.6286 | 1.5459 | 1.5634 |
| (0.5, 0.167, 0) | −1.4890 | −1.4647 | −1.4116 | 0.6285 | 1.5459 | 1.5627 |
| (0.333, 0, −0.167) | −1.4799 | −1.4567 | −1.4121 | 0.5737 | 1.5398 | 1.5560 |
| (0.333, −0.167, 0) | −1.4824 | −1.4588 | −1.4132 | 0.5741 | 1.5392 | 1.5551 |
| (0.333, −0.167, −0.167) | −1.4903 | −1.4573 | −1.4158 | 0.5736 | 1.5382 | 1.5564 |

BoltzTraP2 returned −1.3428 eV for the valence band's top and 0.3930 eV for the conduction band's bottom. Their difference is a gap of 1.736 eV, against 1.728 eV in the run that relaxed the cell, which had rVV10 and other settings. A semilocal gap is too narrow, and a hybrid functional widens it by mixing in exact exchange. In separate runs in our DFT code, the dielectric-dependent hybrid of r²SCAN made this state's gap 1.897 eV wider than r²SCAN did, so for transport the two sides were moved that much further apart. That matters only for carriers that heat excites across it, and leaves the masses as they are.

A series can swing between its points, so 40 further k-points beside the edges were calculated and kept out of the fit:

| k | V1 calculated | V1 fitted | C1 calculated | C1 fitted |
| --- | --- | --- | --- | --- |
| (0.005, −0.012, −0.007) | −1.3910 | −1.3910 | 0.3930 | 0.3931 |
| (−0.026, −0.009, 0.019) | −1.3920 | −1.3915 | 0.3947 | 0.3948 |
| (−0.016, 0.032, −0.047) | −1.3898 | −1.3895 | 0.3938 | 0.3939 |
| (−0.068, 0.059, 0.038) | −1.3974 | −1.3948 | 0.4048 | 0.4049 |
| (0.005, −0.012, 0.159) | −1.3773 | −1.3772 | 0.3944 | 0.3944 |
| (−0.026, −0.009, 0.185) | −1.3775 | −1.3774 | 0.3963 | 0.3963 |
| (−0.016, 0.032, 0.12) | −1.3829 | −1.3829 | 0.3943 | 0.3944 |
| (−0.068, 0.059, 0.205) | −1.3805 | −1.3813 | 0.4063 | 0.4063 |
| (0.005, −0.012, 0.326) | −1.3535 | −1.3536 | 0.3973 | 0.3973 |
| (−0.026, −0.009, 0.352) | −1.3541 | −1.3546 | 0.3991 | 0.3991 |
| (−0.016, 0.032, 0.286) | −1.3583 | −1.3587 | 0.3971 | 0.3971 |
| (−0.068, 0.059, 0.371) | −1.3577 | −1.3602 | 0.4090 | 0.4090 |
| (0.005, −0.012, 0.493) | −1.3428 | −1.3428 | 0.3988 | 0.3988 |
| (−0.026, −0.009, −0.481) | −1.3439 | −1.3443 | 0.4005 | 0.4004 |
| (−0.016, 0.032, 0.453) | −1.3439 | −1.3440 | 0.3992 | 0.3992 |
| (−0.068, 0.059, −0.462) | −1.3499 | −1.3522 | 0.4103 | 0.4103 |
| (0.005, 0.155, −0.007) | −1.3890 | −1.3890 | 0.3935 | 0.3935 |
| (−0.026, 0.158, 0.019) | −1.3897 | −1.3894 | 0.3951 | 0.3952 |
| (−0.016, 0.199, −0.047) | −1.3894 | −1.3894 | 0.3944 | 0.3944 |
| (−0.068, 0.226, 0.038) | −1.3945 | −1.3932 | 0.4054 | 0.4055 |
| (0.005, 0.155, 0.159) | −1.3700 | −1.3700 | 0.3949 | 0.3949 |
| (−0.026, 0.158, 0.185) | −1.3696 | −1.3701 | 0.3967 | 0.3967 |
| (−0.016, 0.199, 0.12) | −1.3771 | −1.3775 | 0.3950 | 0.3951 |
| (−0.068, 0.226, 0.205) | −1.3751 | −1.3770 | 0.4069 | 0.4070 |
| (0.005, 0.155, 0.326) | −1.3516 | −1.3516 | 0.3977 | 0.3977 |
| (−0.026, 0.158, 0.352) | −1.3515 | −1.3519 | 0.3995 | 0.3995 |
| (−0.016, 0.199, 0.286) | −1.3571 | −1.3572 | 0.3977 | 0.3977 |
| (−0.068, 0.226, 0.371) | −1.3596 | −1.3619 | 0.4095 | 0.4096 |
| (0.005, 0.155, 0.493) | −1.3502 | −1.3501 | 0.3991 | 0.3991 |
| (−0.026, 0.158, −0.481) | −1.3506 | −1.3511 | 0.4007 | 0.4007 |
| (−0.016, 0.199, 0.453) | −1.3519 | −1.3521 | 0.3997 | 0.3997 |
| (−0.068, 0.226, −0.462) | −1.3607 | −1.3634 | 0.4107 | 0.4107 |
| (0.005, 0.155, −0.341) | −1.3642 | −1.3642 | 0.3976 | 0.3976 |
| (−0.026, 0.158, −0.315) | −1.3654 | −1.3657 | 0.3991 | 0.3991 |
| (−0.016, 0.199, −0.38) | −1.3623 | −1.3626 | 0.3991 | 0.3991 |
| (−0.068, 0.226, −0.295) | −1.3749 | −1.3760 | 0.4092 | 0.4092 |
| (0.005, 0.322, −0.007) | −1.3875 | −1.3875 | 0.3944 | 0.3944 |
| (−0.026, 0.325, 0.019) | −1.3880 | −1.3879 | 0.3961 | 0.3961 |
| (−0.016, 0.365, −0.047) | −1.3883 | −1.3881 | 0.3954 | 0.3953 |
| (−0.068, 0.392, 0.038) | −1.3935 | −1.3922 | 0.4063 | 0.4063 |

Over all the bands, weighted by how near each level is to its edge, the root mean square miss is 1.8 meV. The series doesn't overshoot the calculated edges.

### Valleys and band edges

A valley is a minimum of a band's distance from the gap. Minima with a barrier of under 15 meV between them count as one valley, which is placed at a point of symmetry if it holds one, and its depth is that of its lowest point. These lie within 0.3 eV of their edge. Copies are those that symmetry makes, less any that are joined in that way, and more copies or bands hold more carriers at the same energy.

| Carriers | k | Depth (eV) | Copies | Bands |
| --- | --- | --- | --- | --- |
| holes | (0, 0, 0.5) | 0.000 | 1 | 1 |
| holes | (0, 0, 0.5) | 0.042 | 1 | 1 |
| holes | (0, 0, 0) | 0.069 | 1 | 2 |
| holes | (0, 0.5, 0) | 0.119 | 1 | 1 |
| holes | (0, 0, 0) | 0.136 | 1 | 2 |
| holes | (0, 0, 0) | 0.170 | 1 | 1 |
| holes | (0, 0.5, 0) | 0.185 | 1 | 1 |
| holes | (0, 0.5, 0.5) | 0.209 | 1 | 1 |
| holes | (0, 0.5, 0.208) | 0.233 | 1 | 1 |
| holes | (0, 0, 0.5) | 0.247 | 1 | 1 |
| electrons | (0, 0, 0) | 0.000 | 1 | 1 |

The highest valence band is 0.07 eV wide among the calculated points, and the lowest conduction band 0.24 eV.

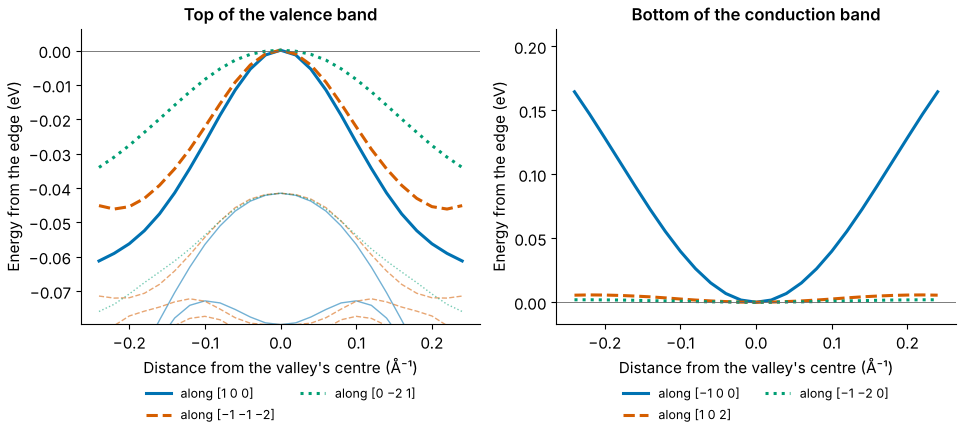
The interpolated bands of Ti6Sn2PbBr36 (S293) near each edge, in r²SCAN, along the three principal axes of that side's conductivity. Thick lines are the band at the edge, and thin ones any of the next three that come into view. The two panels have their own scales.

The band at the holes' edge, in eV from that edge, through k = (0, 0, 0.5):

| Distance (Å⁻¹) | Along [1 0 0] | Along [−1 −1 −2] | Along [0 −2 1] |
| --- | --- | --- | --- |
| −0.24 | −0.0612 | −0.0451 | −0.0340 |
| −0.22 | −0.0590 | −0.0461 | −0.0310 |
| −0.20 | −0.0562 | −0.0454 | −0.0276 |
| −0.18 | −0.0524 | −0.0430 | −0.0238 |
| −0.16 | −0.0475 | −0.0392 | −0.0199 |
| −0.14 | −0.0414 | −0.0344 | −0.0159 |
| −0.12 | −0.0343 | −0.0287 | −0.0120 |
| −0.10 | −0.0267 | −0.0222 | −0.0084 |
| −0.08 | −0.0188 | −0.0155 | −0.0053 |
| −0.06 | −0.0115 | −0.0092 | −0.0028 |
| −0.04 | −0.0054 | −0.0042 | −0.0011 |
| −0.02 | −0.0013 | −0.0010 | −0.0002 |
| 0.00 | 0.0001 | 0.0001 | 0.0001 |
| 0.02 | −0.0013 | −0.0010 | −0.0002 |
| 0.04 | −0.0054 | −0.0042 | −0.0011 |
| 0.06 | −0.0115 | −0.0092 | −0.0028 |
| 0.08 | −0.0188 | −0.0155 | −0.0053 |
| 0.10 | −0.0267 | −0.0222 | −0.0084 |
| 0.12 | −0.0343 | −0.0287 | −0.0120 |
| 0.14 | −0.0414 | −0.0344 | −0.0159 |
| 0.16 | −0.0475 | −0.0392 | −0.0199 |
| 0.18 | −0.0524 | −0.0430 | −0.0238 |
| 0.20 | −0.0562 | −0.0454 | −0.0276 |
| 0.22 | −0.0590 | −0.0461 | −0.0310 |
| 0.24 | −0.0612 | −0.0451 | −0.0340 |

Its rise is its mean move away from the gap at ±0.04 Å⁻¹, and a parabola has m/mₑ = 3.81 eV Å² × k² over that rise. These masses are the fitted series' at this one point, and the next section's average over all the warm carriers. A rise that is smaller than the fit's miss of 1.8 meV gives only a rough one.

| Along | Rise (meV) | Mass (mₑ) |
| --- | --- | --- |
| [1 0 0] | 5.50 | 1.1 |
| [−1 −1 −2] | 4.30 | 1.4 |
| [0 −2 1] | 1.20 | 5.1 |

The band at the electrons' edge, in eV from that edge, through k = (0, 0, 0):

| Distance (Å⁻¹) | Along [−1 0 0] | Along [1 0 2] | Along [−1 −2 0] |
| --- | --- | --- | --- |
| −0.24 | 0.1645 | 0.0055 | 0.0019 |
| −0.22 | 0.1470 | 0.0057 | 0.0019 |
| −0.20 | 0.1285 | 0.0056 | 0.0018 |
| −0.18 | 0.1097 | 0.0053 | 0.0017 |
| −0.16 | 0.0909 | 0.0048 | 0.0015 |
| −0.14 | 0.0726 | 0.0042 | 0.0012 |
| −0.12 | 0.0554 | 0.0034 | 0.0010 |
| −0.10 | 0.0398 | 0.0025 | 0.0008 |
| −0.08 | 0.0262 | 0.0017 | 0.0005 |
| −0.06 | 0.0151 | 0.0010 | 0.0003 |
| −0.04 | 0.0068 | 0.0005 | 0.0002 |
| −0.02 | 0.0017 | 0.0001 | 0.0000 |
| 0.00 | 0.0000 | 0.0000 | 0.0000 |
| 0.02 | 0.0017 | 0.0001 | 0.0000 |
| 0.04 | 0.0068 | 0.0005 | 0.0002 |
| 0.06 | 0.0151 | 0.0010 | 0.0003 |
| 0.08 | 0.0262 | 0.0017 | 0.0005 |
| 0.10 | 0.0398 | 0.0025 | 0.0008 |
| 0.12 | 0.0554 | 0.0034 | 0.0010 |
| 0.14 | 0.0726 | 0.0042 | 0.0012 |
| 0.16 | 0.0909 | 0.0048 | 0.0015 |
| 0.18 | 0.1097 | 0.0053 | 0.0017 |
| 0.20 | 0.1285 | 0.0056 | 0.0018 |
| 0.22 | 0.1470 | 0.0057 | 0.0019 |
| 0.24 | 0.1645 | 0.0055 | 0.0019 |

Its rises and masses are found in the same way. A rise that is smaller than the fit's miss gives only a rough mass.

| Along | Rise (meV) | Mass (mₑ) |
| --- | --- | --- |
| [−1 0 0] | 6.80 | 0.90 |
| [1 0 2] | 0.50 | 12 |
| [−1 −2 0] | 0.20 | flat |

### Effective masses

The mass that counts for conduction averages over every valley and band that the carriers occupy. With one time τ between collisions, σ = ne²τ/m, so the calculated σ/τ and n give the tensor 1/m without any knowledge of τ.

For holes at 300 K, BoltzTraP2 returned these densities and conductivities, with σ/τ in 10¹⁶ S/(m s):

| Fermi level into the band (eV) | Holes per cm³ | xx | xy | xz | yy | yz | zz |
| --- | --- | --- | --- | --- | --- | --- | --- |
| −0.260 | 1.14×10¹⁶ | 0.0013 | 0.0000 | 0.0006 | 0.0058 | 0.0000 | 0.0020 |
| −0.240 | 2.48×10¹⁶ | 0.0028 | 0.0000 | 0.0013 | 0.0125 | 0.0000 | 0.0044 |
| −0.220 | 5.37×10¹⁶ | 0.0060 | 0.0000 | 0.0028 | 0.0270 | 0.0000 | 0.0095 |
| −0.200 | 1.16×10¹⁷ | 0.0129 | 0.0000 | 0.0060 | 0.0586 | 0.0000 | 0.0207 |
| −0.180 | 2.52×10¹⁷ | 0.0280 | 0.0000 | 0.0130 | 0.1271 | 0.0000 | 0.0448 |
| −0.160 | 5.47×10¹⁷ | 0.0607 | 0.0000 | 0.0281 | 0.2753 | 0.0000 | 0.0970 |
| −0.140 | 1.19×10¹⁸ | 0.1314 | 0.0000 | 0.0608 | 0.5961 | 0.0000 | 0.2100 |
| −0.120 | 2.57×10¹⁸ | 0.2840 | 0.0001 | 0.1312 | 1.2894 | 0.0000 | 0.4538 |
| −0.100 | 5.55×10¹⁸ | 0.6118 | 0.0002 | 0.2822 | 2.7821 | 0.0000 | 0.9774 |
| −0.080 | 1.20×10¹⁹ | 1.3083 | 0.0004 | 0.6015 | 5.9713 | 0.0001 | 2.0899 |
| −0.060 | 2.58×10¹⁹ | 2.7563 | 0.0008 | 1.2584 | 12.6766 | 0.0001 | 4.4019 |
| −0.040 | 5.48×10¹⁹ | 5.6371 | 0.0014 | 2.5360 | 26.3285 | 0.0001 | 8.9935 |

Between those rows, the 1.0×10¹⁷ holes per cm³ of a net doping of 10¹⁷ have this σ/τ, in the same unit:

```
    0.011103     0.000004     0.005135
    0.000004     0.050332     0.000001
    0.005135     0.000001     0.017738
```

Dividing by ne²/mₑ = 0.2818, also in that unit, gives 1/m in 1/mₑ:

```
    0.03940     0.00001     0.01822
    0.00001     0.17861     0.00000
    0.01822     0.00000     0.06295
```

Its principal masses are 5.6 along [−1 0 0], 14 along [−1 −1 −2] and over 30 along [0 −2 1]. The conductivity mass of grains side by side is their harmonic mean, 10.7 mₑ. The Fermi level lies 0.204 eV from the edge, inside the gap, where one parabolic band of free electrons would hold 9.41×10¹⁵ per cm³. The density-of-states mass is therefore (1.00×10¹⁷/9.41×10¹⁵)^(2/3) = 4.84 mₑ.

With four different tenths of the k-points left out of the fit, though never the two at the edges, the conductivity mass is 10.64, 10.68, 10.67 and 10.90. Its largest change, 0.22 mₑ, is taken as the error from the sampling.

For electrons at 300 K, BoltzTraP2 returned these densities and conductivities, with σ/τ in 10¹⁶ S/(m s):

| Fermi level into the band (eV) | Electrons per cm³ | xx | xy | xz | yy | yz | zz |
| --- | --- | --- | --- | --- | --- | --- | --- |
| −0.250 | 1.27×10¹⁶ | 0.0000 | 0.0000 | 0.0000 | 0.0341 | 0.0000 | 0.0001 |
| −0.230 | 2.76×10¹⁶ | 0.0000 | 0.0000 | 0.0000 | 0.0739 | 0.0000 | 0.0003 |
| −0.210 | 5.99×10¹⁶ | 0.0000 | 0.0000 | 0.0000 | 0.1601 | 0.0000 | 0.0006 |
| −0.190 | 1.30×10¹⁷ | 0.0001 | 0.0000 | 0.0000 | 0.3470 | 0.0000 | 0.0013 |
| −0.170 | 2.81×10¹⁷ | 0.0002 | 0.0000 | 0.0001 | 0.7519 | 0.0000 | 0.0028 |
| −0.150 | 6.09×10¹⁷ | 0.0005 | 0.0000 | 0.0002 | 1.6280 | 0.0000 | 0.0061 |
| −0.130 | 1.32×10¹⁸ | 0.0011 | 0.0000 | 0.0004 | 3.5207 | 0.0000 | 0.0132 |
| −0.110 | 2.84×10¹⁸ | 0.0023 | 0.0000 | 0.0008 | 7.5936 | 0.0000 | 0.0284 |
| −0.090 | 6.10×10¹⁸ | 0.0049 | 0.0000 | 0.0016 | 16.2848 | 0.0000 | 0.0603 |
| −0.070 | 1.29×10¹⁹ | 0.0102 | 0.0000 | 0.0033 | 34.5051 | 0.0001 | 0.1252 |
| −0.050 | 2.69×10¹⁹ | 0.0201 | 0.0000 | 0.0066 | 71.3417 | 0.0001 | 0.2478 |
| −0.030 | 5.34×10¹⁹ | 0.0363 | 0.0000 | 0.0119 | 140.7680 | 0.0002 | 0.4492 |
| −0.010 | 9.89×10¹⁹ | 0.0565 | 0.0000 | 0.0184 | 256.5530 | 0.0001 | 0.7040 |

Between those rows, the 1.0×10¹⁷ electrons per cm³ of a net doping of 10¹⁷ have this σ/τ, in the same unit:

```
    0.000082     0.000000     0.000027
    0.000000     0.267378     0.000001
    0.000027     0.000001     0.001009
```

Dividing by ne²/mₑ = 0.2818, also in that unit, gives 1/m in 1/mₑ:

```
    0.00029     0.00000     0.00010
    0.00000     0.94884     0.00000
    0.00010     0.00000     0.00358
```

Its principal masses are 1.1 along [−1 0 0], over 30 along [−1 0 −2] and over 30 along [−1 −2 0]. The conductivity mass of grains side by side is their harmonic mean, 3.15 mₑ. The Fermi level lies 0.197 eV from the edge, inside the gap, where one parabolic band of free electrons would hold 1.24×10¹⁶ per cm³. The density-of-states mass is therefore (1.00×10¹⁷/1.24×10¹⁶)^(2/3) = 4.02 mₑ.

With four different tenths of the k-points left out of the fit, though never the two at the edges, the conductivity mass is 3.149, 3.149, 3.149 and 3.149. Its largest change, 3.3×10⁻⁴ mₑ, is taken as the error from the sampling. BoltzTraP2's four fits and sums, for both carriers, took 19 s on 4 CPUs (AMD EPYC).

Hotter carriers reach further from the edge, where a band is no longer a parabola and other valleys begin:

| Carriers | T (K) | Lightest | Middle | Heaviest | Conductivity mass | Density-of-states mass |
| --- | --- | --- | --- | --- | --- | --- |
| holes | 300 | 5.60 | 13.7 | over 30 | 10.7 | 4.84 |
| holes | 600 | 12.3 | over 30 | over 30 | 25.4 | 6.41 |
| holes | 900 | 20.3 | over 30 | over 30 | over 30 | 6.95 |
| electrons | 300 | 1.05 | over 30 | over 30 | 3.15 | 4.02 |
| electrons | 600 | 1.29 | over 30 | over 30 | 3.87 | 2.75 |
| electrons | 900 | 1.62 | over 30 | over 30 | 4.85 | 2.20 |

### The undoped crystal

A band holds carriers as N = 2(m kT/2πħ²)^(3/2) levels at its edge would, with m the density-of-states mass above. Heat then excites nᵢ = √(N_c N_v) exp(−E_g/2kT) of each kind. The gap is 1.736 + 1.897 = 3.633 eV, with the correction from the dielectric-dependent hybrid of r²SCAN, and is kept at its value for atoms at rest. Hybrids differ in how much exact exchange they mix in, and so in the gap. In the calculation of this polymorph's optics, HSE06 widens it by 2.484 − 1.728 = 0.756 eV. That would multiply nᵢ at 300 K by exp((1.897 − 0.756) eV/2kT), which is about 3.8×10⁹, and shows how uncertain nᵢ is.

| T (K) | N_c (per cm³) | N_v (per cm³) | E_g/2kT | nᵢ (per cm³) | Fermi level above the valence top (eV) |
| --- | --- | --- | --- | --- | --- |
| 300 | 2.02×10²⁰ | 2.67×10²⁰ | 70.26 | 7.11×10⁻¹¹ | 1.820 |
| 600 | 3.23×10²⁰ | 1.15×10²¹ | 35.13 | 3.38×10⁵ | 1.849 |
| 900 | 4.26×10²⁰ | 2.39×10²¹ | 23.42 | 6.80×10¹⁰ | 1.883 |

### Limits

A mass's error bar is its largest change when a tenth of the k-points is left out of the fit. That covers the sampling alone, and not the functional or the model. Spin–orbit coupling is left out of S293, though heavy elements make up much of a band edge in the run that relaxed the cell, so that side's mass is uncertain. No Boltzmann mobility is given for holes. The holes' conductivity mass is over 3 electron masses, so they would go only about an atomic spacing between collisions, and band transport doesn't describe them. No Boltzmann mobility is given for electrons. The electrons' conductivity mass is over 3 electron masses, so they would go only about an atomic spacing between collisions, and band transport doesn't describe them. Whether the crystal can be doped is a question for its defects.

## Thermoelectric transport in Ti6Sn2PbBr36 (S293)

The bands are VASP's, in r²SCAN, with a Hubbard U where the polymorph has one.

The values are those of state S293, which stands for the polymorph. The bands, and any rates of scattering, are those of the calculation of the carriers.

### From the bands alone

The Seebeck coefficient S is the mean entropy that a carrier takes with it, over its charge. It depends on how the time between collisions changes with energy, and not on its size, so with few carriers, all of one kind, the bands nearly settle it. Rigid bands are filled to each doping. Two simple models show how much it hangs on the scattering: one time for all carriers, and a rate in proportion to the density of states, as sound waves give. σ/τ is the conductivity for each second of that one time. A mean S is tr(σS)/tr σ, in which each direction counts by its conductivity, so off-diagonal terms can put it outside the three entries shown. The second model's rate can turn the sign of S, which is that model's doing and no prediction. Where heat excites about as many carriers as the doping gives, electrons and holes cancel in S, which then hangs on the gap and on the ratio of their times.

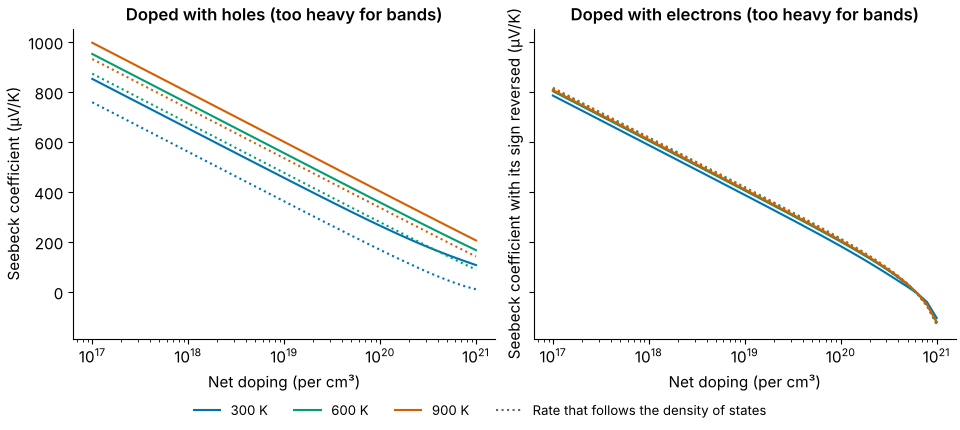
The Seebeck coefficient of Ti6Sn2PbBr36 (S293) from its bands alone, for grains side by side. Solid lines give every carrier the same time between collisions, and dotted ones a rate of scattering in proportion to the density of states. Where the carriers are too heavy for bands, the values are only formal.

With holes, which are too heavy for band transport, so that these are formal values, BoltzTraP2's sums give the following, with S in μV/K:

| T (K) | Net doping per cm³ | Fermi level into the band (eV) | S xx | S yy | S zz | Mean S | Mean S in the second model | σ/τ (S/(m s)) |
| --- | --- | --- | --- | --- | --- | --- | --- | --- |
| 300 | 10¹⁷ | −0.204 | +837 | +868 | +825 | +852 | +759 | 2.64×10¹⁴ |
| 300 | 3×10¹⁷ | −0.176 | +743 | +773 | +730 | +757 | +664 | 7.92×10¹⁴ |
| 300 | 10¹⁸ | −0.144 | +639 | +670 | +626 | +654 | +560 | 2.64×10¹⁵ |
| 300 | 3×10¹⁸ | −0.116 | +544 | +575 | +532 | +559 | +466 | 7.89×10¹⁵ |
| 300 | 10¹⁹ | −0.085 | +441 | +472 | +428 | +456 | +362 | 2.61×10¹⁶ |
| 300 | 3×10¹⁹ | −0.056 | +349 | +379 | +335 | +363 | +269 | 7.66×10¹⁶ |
| 300 | 10²⁰ | −0.024 | +251 | +280 | +234 | +265 | +168 | 2.38×10¹⁷ |
| 300 | 3×10²⁰ | +0.008 | +171 | +197 | +149 | +183 | +82 | 6.06×10¹⁷ |
| 300 | 10²¹ | +0.048 | +96 | +118 | +74 | +107 | +10 | 1.42×10¹⁸ |
| 600 | 10¹⁷ | −0.484 | +960 | +954 | +944 | +952 | +873 | 1.11×10¹⁴ |
| 600 | 3×10¹⁷ | −0.427 | +865 | +860 | +850 | +857 | +778 | 3.32×10¹⁴ |
| 600 | 10¹⁸ | −0.365 | +761 | +756 | +746 | +753 | +675 | 1.11×10¹⁵ |
| 600 | 3×10¹⁸ | −0.308 | +667 | +661 | +651 | +659 | +580 | 3.32×10¹⁵ |
| 600 | 10¹⁹ | −0.245 | +563 | +557 | +548 | +555 | +476 | 1.11×10¹⁶ |
| 600 | 3×10¹⁹ | −0.188 | +469 | +463 | +453 | +461 | +382 | 3.30×10¹⁶ |
| 600 | 10²⁰ | −0.125 | +366 | +360 | +351 | +358 | +279 | 1.08×10¹⁷ |
| 600 | 3×10²⁰ | −0.067 | +275 | +266 | +260 | +265 | +186 | 3.07×10¹⁷ |
| 600 | 10²¹ | +0.003 | +183 | +164 | +169 | +167 | +89 | 8.76×10¹⁷ |
| 900 | 10¹⁷ | −0.782 | +1019 | +991 | +1005 | +997 | +932 | 6.78×10¹³ |
| 900 | 3×10¹⁷ | −0.697 | +924 | +897 | +910 | +902 | +837 | 2.03×10¹⁴ |
| 900 | 10¹⁸ | −0.603 | +820 | +793 | +807 | +798 | +733 | 6.78×10¹⁴ |
| 900 | 3×10¹⁸ | −0.518 | +726 | +698 | +712 | +704 | +638 | 2.03×10¹⁵ |
| 900 | 10¹⁹ | −0.425 | +622 | +595 | +608 | +600 | +535 | 6.77×10¹⁵ |
| 900 | 3×10¹⁹ | −0.339 | +527 | +500 | +514 | +505 | +440 | 2.02×10¹⁶ |
| 900 | 10²⁰ | −0.245 | +424 | +396 | +411 | +402 | +337 | 6.68×10¹⁶ |
| 900 | 3×10²⁰ | −0.158 | +331 | +302 | +318 | +308 | +243 | 1.95×10¹⁷ |
| 900 | 10²¹ | −0.059 | +232 | +198 | +219 | +206 | +141 | 5.89×10¹⁷ |

With four different tenths of the k-points left out of the fit, the mean S at 300 K and 10¹⁹ holes per cm³ is +455.7, +455.8, +455.7 and +457.0.

With electrons, which are too heavy for band transport, so that these are formal values, BoltzTraP2's sums give the following, with S in μV/K:

| T (K) | Net doping per cm³ | Fermi level into the band (eV) | S xx | S yy | S zz | Mean S | Mean S in the second model | σ/τ (S/(m s)) |
| --- | --- | --- | --- | --- | --- | --- | --- | --- |
| 300 | 10¹⁷ | −0.197 | −702 | −786 | −705 | −785 | −812 | 8.95×10¹⁴ |
| 300 | 3×10¹⁷ | −0.168 | −607 | −691 | −611 | −691 | −717 | 2.68×10¹⁵ |
| 300 | 10¹⁸ | −0.137 | −504 | −587 | −507 | −587 | −613 | 8.95×10¹⁵ |
| 300 | 3×10¹⁸ | −0.109 | −409 | −492 | −412 | −492 | −518 | 2.68×10¹⁶ |
| 300 | 10¹⁹ | −0.077 | −304 | −388 | −307 | −388 | −414 | 8.92×10¹⁶ |
| 300 | 3×10¹⁹ | −0.047 | −206 | −292 | −210 | −292 | −318 | 2.66×10¹⁷ |
| 300 | 10²⁰ | −0.010 | −92 | −183 | −96 | −183 | −208 | 8.67×10¹⁷ |
| 300 | 3×10²⁰ | +0.043 | +32 | −74 | +24 | −74 | −92 | 2.35×10¹⁸ |
| 300 | 10²¹ | +0.212 | +118 | +104 | +141 | +104 | +128 | 1.79×10¹⁸ |
| 600 | 10¹⁷ | −0.418 | −732 | −803 | −735 | −803 | −816 | 7.29×10¹⁴ |
| 600 | 3×10¹⁷ | −0.361 | −637 | −708 | −641 | −708 | −722 | 2.19×10¹⁵ |
| 600 | 10¹⁸ | −0.299 | −533 | −605 | −537 | −604 | −618 | 7.28×10¹⁵ |
| 600 | 3×10¹⁸ | −0.242 | −438 | −510 | −442 | −510 | −523 | 2.18×10¹⁶ |
| 600 | 10¹⁹ | −0.179 | −334 | −405 | −338 | −405 | −419 | 7.25×10¹⁶ |
| 600 | 3×10¹⁹ | −0.120 | −237 | −309 | −241 | −309 | −322 | 2.16×10¹⁷ |
| 600 | 10²⁰ | −0.050 | −125 | −201 | −129 | −201 | −213 | 6.94×10¹⁷ |
| 600 | 3×10²⁰ | +0.032 | −6 | −91 | −13 | −90 | −98 | 1.82×10¹⁸ |
| 600 | 10²¹ | +0.228 | +190 | +120 | +186 | +120 | +130 | 1.45×10¹⁸ |
| 900 | 10¹⁷ | −0.648 | −750 | −808 | −753 | −807 | −815 | 5.81×10¹⁴ |
| 900 | 3×10¹⁷ | −0.563 | −655 | −713 | −658 | −713 | −720 | 1.74×10¹⁵ |
| 900 | 10¹⁸ | −0.470 | −551 | −609 | −555 | −609 | −616 | 5.81×10¹⁵ |
| 900 | 3×10¹⁸ | −0.384 | −456 | −514 | −460 | −514 | −521 | 1.74×10¹⁶ |
| 900 | 10¹⁹ | −0.290 | −352 | −410 | −355 | −410 | −417 | 5.78×10¹⁶ |
| 900 | 3×10¹⁹ | −0.202 | −256 | −314 | −259 | −314 | −321 | 1.71×10¹⁷ |
| 900 | 10²⁰ | −0.101 | −145 | −205 | −149 | −205 | −211 | 5.46×10¹⁷ |
| 900 | 3×10²⁰ | +0.011 | −30 | −94 | −35 | −94 | −98 | 1.39×10¹⁸ |
| 900 | 10²¹ | +0.254 | +145 | +122 | +178 | +122 | +127 | 1.15×10¹⁸ |

With four different tenths of the k-points left out of the fit, the mean S at 300 K and 10¹⁹ electrons per cm³ is −387.7, −387.8, −387.7 and −387.7.

### Limits

The error bar on a Seebeck coefficient from the bands alone is its largest change when a tenth of the k-points is left out of the fit. That covers the sampling alone, and not the functional or the model. Spin–orbit coupling is left out of S293, though heavy elements make up much of a band edge in the run that relaxed the cell, so that side's mass is uncertain. No power factor is given for holes. The holes' conductivity mass is over 3 electron masses, so they would go only about an atomic spacing between collisions, and band transport doesn't describe them. No power factor is given for electrons. The electrons' conductivity mass is over 3 electron masses, so they would go only about an atomic spacing between collisions, and band transport doesn't describe them. The holes are so heavy that they may hop, and the Seebeck coefficient of a band then doesn't apply. The electrons are so heavy that they may hop, and the Seebeck coefficient of a band then doesn't apply. The bands are taken as rigid, and as they are at 0 K. Whether the crystal can be doped so far, or survives these temperatures, isn't decided here.
